# Simulated properties of Ce3Tl2Zn2O9, polymorph S40

The nominal charges in Ce3Tl2Zn2O9 are Ce +4, Tl +1, Zn +2 and O -2. A structure search gave the polymorphs and their orderings their names. “The learned potential” is the interatomic potential of that search. Our DFT code, like VASP, is a plane-wave DFT code. These logs supplement a report on the compound, whose other calculations supply the inputs that aren't derived here.

S40, an ordered state, as relaxed in r²SCAN+rVV10 with no U, in fractional coordinates:
P1; a 7.728, b 7.752, c 16.096, α 83.1, β 82.6, γ 89.9
Ce 0.148 0.385 0.506
Ce 0.145 0.886 0.508
Ce 0.446 0.687 0.342
Ce 0.856 0.592 0.681
Ce 0.347 0.594 0.680
Ce 0.450 0.168 0.335
Ce 0.649 0.883 0.512
Ce 0.649 0.386 0.510
Ce 0.931 0.176 0.339
Ce 0.350 0.093 0.675
Ce 0.855 0.094 0.680
Ce 0.944 0.673 0.341
Tl 0.489 0.195 0.104
Tl 0.816 0.528 0.924
Tl 0.463 0.747 0.059
Tl 0.261 0.519 0.932
Tl 0.762 0.493 0.161
Tl 0.283 0.046 0.913
Tl 0.023 0.204 0.089
Tl 0.796 0.024 0.937
Zn 0.068 0.308 0.805
Zn 0.228 0.912 0.207
Zn 0.747 0.946 0.206
Zn 0.069 0.814 0.808
Zn 0.572 0.816 0.792
Zn 0.042 0.798 0.059
Zn 0.192 0.482 0.191
Zn 0.571 0.315 0.791
O 0.333 0.822 0.762
O 0.330 0.324 0.757
O 0.243 0.965 0.085
O 0.336 0.297 0.227
O 0.995 0.953 0.260
O 0.454 0.950 0.245
O 0.842 0.937 0.090
O 0.076 0.572 0.770
O 0.170 0.154 0.414
O 0.169 0.659 0.427
O 0.376 0.366 0.586
O 0.373 0.865 0.592
O 0.125 0.612 0.596
O 0.037 0.270 0.928
O 0.424 0.906 0.422
O 0.914 0.903 0.427
O 0.623 0.613 0.600
O 0.039 0.792 0.932
O 0.830 0.321 0.763
O 0.827 0.822 0.766
O 0.713 0.177 0.253
O 0.712 0.703 0.262
O 0.234 0.668 0.260
O 0.962 0.437 0.260
O 0.175 0.592 0.081
O 0.577 0.074 0.765
O 0.670 0.654 0.430
O 0.672 0.157 0.425
O 0.877 0.864 0.596
O 0.877 0.364 0.593
O 0.625 0.113 0.595
O 0.126 0.117 0.588
O 0.920 0.407 0.426
O 0.426 0.411 0.409
O 0.084 0.070 0.760
O 0.579 0.567 0.774
Ce has 7 or 8 O at 2.18–2.50 Å; Tl has 2 to 6 O at 2.36–3.09 Å (uncounted ones from 3.12); Zn has 4 or 5 O at 1.90–2.27 Å.
By those neighbours, the Ce polyhedra share corners and edges with one another and form sheets; the Tl polyhedra share corners and edges with one another and form isolated groups and chains; the Zn polyhedra share corners with one another and form sheets. All the bonds between cations and anions together form a three-dimensional network.

A calculation below may use another cell or other axes, or relax the structure again.

## Charges and bonding of Ce3Tl2Zn2O9 in polymorph S40

It is one ordered structure, in space group P1.

Bader's analysis divides space at the surfaces across which the electron density has no gradient, so that each nucleus has a basin. The basins were found in the density of all electrons, rebuilt from the projector-augmented waves, with the weights of Yu and Trinkle in critic2. The smooth valence density was then added up in them, since a grid can't resolve the cusps at the nuclei.

The cell has 64 atoms, and these vectors in Å, which fix the axes x, y and z and all fractional coordinates: a₁ = (7.7276, 0.0000, 0.0000); a₂ = (0.0106, 7.7521, 0.0000); a₃ = (2.0640, 1.9238, 15.8464). The density is that of r²SCAN+rVV10 in VASP at 600 eV, on a 2×2×1 mesh of k-points, and is tabulated on a grid of 144×144×270 points.

```
       N       E                     dE             d eps       ncg     rms          rms(c)
DAV:   1    -0.123565746561E+04   -0.12357E+04   -0.31923E+01  4785   0.452E+01    0.303E+01
DAV:   2    -0.122887992250E+04    0.67775E+01   -0.10338E+01  4650   0.215E+01    0.351E+01
DAV:   3    -0.122857499866E+04    0.30492E+00   -0.45779E+00  5460   0.616E+00    0.272E+01
DAV:   4    -0.122828913452E+04    0.28586E+00   -0.64821E-01  5640   0.405E+00    0.189E+01
DAV:   5    -0.122772907192E+04    0.56006E+00   -0.27153E+00  5220   0.142E+01    0.160E+01
DAV:   6    -0.122771030008E+04    0.18772E-01   -0.14944E+00  4305   0.660E+00    0.104E+01
DAV:   7    -0.122767133680E+04    0.38963E-01   -0.33454E-01  4680   0.233E+00    0.108E+01
DAV:   8    -0.122762304626E+04    0.48291E-01   -0.92152E-02  5085   0.127E+00    0.104E+01
DAV:   9    -0.122761391916E+04    0.91271E-02   -0.63323E-02  5025   0.764E-01    0.913E+00
DAV:  10    -0.122760776669E+04    0.61525E-02   -0.99433E-03  5805   0.417E-01    0.865E+00
DAV:  11    -0.122760619826E+04    0.15684E-02   -0.27273E-03  4905   0.429E-01    0.789E+00
DAV:  12    -0.122758662049E+04    0.19578E-01   -0.25596E-02  4905   0.231E+00    0.531E+00
DAV:  13    -0.122757836237E+04    0.82581E-02   -0.51100E-02  5040   0.937E-01    0.599E+00
DAV:  14    -0.122757814252E+04    0.21985E-03   -0.84205E-03  4935   0.519E-01    0.520E+00
DAV:  15    -0.122757809152E+04    0.50994E-04   -0.18859E-03  5535   0.169E-01    0.478E+00
DAV:  16    -0.122757816366E+04   -0.72139E-04   -0.10642E-03  4950   0.242E-01    0.409E+00
DAV:  17    -0.122757691796E+04    0.12457E-02   -0.54335E-03  4980   0.612E-01    0.179E+00
DAV:  18    -0.122757713254E+04   -0.21458E-03   -0.26664E-03  5490   0.197E-01    0.121E+00
DAV:  19    -0.122757708274E+04    0.49806E-04   -0.58155E-04  4560   0.988E-02    0.118E+00
DAV:  20    -0.122757698958E+04    0.93157E-04   -0.10718E-04  3480   0.665E-02    0.115E+00
DAV:  21    -0.122757672827E+04    0.26131E-03   -0.44582E-04  5220   0.210E-01    0.811E-01
DAV:  22    -0.122757669745E+04    0.30813E-04   -0.28552E-04  4890   0.123E-01    0.570E-01
DAV:  23    -0.122757662477E+04    0.72680E-04   -0.25777E-04  4545   0.849E-02    0.429E-01
DAV:  24    -0.122757661921E+04    0.55643E-05   -0.23736E-05  2370   0.318E-02
   1 F= -.12275766E+04 E0= -.12275766E+04  d E =-.415035E-11
```

This is critic2's table, with the atoms in order of atomic number. Volumes are in bohr³, each of 0.14818 Å³. The last column has the valence electrons in each basin, and the columns cp, ncp and mult, which label the sites, aren't used. Nor are Pop and Lap, the sums of the whole density and its Laplacian, which the cusps spoil.

```
* Integrated atomic properties
# Integrable properties 1 to 4
# Id   cp   ncp   Name  Z   mult     Volume            Pop             Lap          electrons
  1    1    1      O    8   --   8.23023270E+01  9.23821411E+00 -2.90712647E-01  7.23453079E+00
  2    2    2      O    8   --   8.06511036E+01  9.20451843E+00 -3.22320934E-01  7.23238362E+00
  3    3    3      O    8   --   8.37030608E+01  9.32610545E+00  9.25743404E-01  7.23000676E+00
  4    4    4      O    8   --   1.03189207E+02  9.19742609E+00 -9.35744010E-02  7.21714589E+00
  5    5    5      O    8   --   8.86294461E+01  9.24229642E+00  5.23120908E-01  7.24352044E+00
  6    6    6      O    8   --   8.58726155E+01  9.24049681E+00 -5.96186079E-01  7.23729383E+00
  7    7    7      O    8   --   9.54317713E+01  9.24112563E+00  7.71483973E-01  7.22398837E+00
  8    8    8      O    8   --   8.11240078E+01  9.24887804E+00 -2.76049052E-01  7.23948072E+00
  9    9    9      O    8   --   9.12667737E+01  9.20718427E+00 -3.37014732E-02  7.22242975E+00
  10   10   10     O    8   --   8.35534349E+01  9.18464034E+00  1.30782353E+00  7.18828180E+00
  11   11   11     O    8   --   8.60192863E+01  9.20137953E+00 -1.84905090E-01  7.19951026E+00
  12   12   12     O    8   --   8.44897157E+01  9.18243471E+00  1.81466600E-01  7.19639439E+00
  13   13   13     O    8   --   8.51473496E+01  9.25612111E+00 -3.22435006E-02  7.20054107E+00
  14   14   14     O    8   --   8.96041613E+01  9.19347044E+00 -8.40270247E-01  7.20550916E+00
  15   15   15     O    8   --   8.42705940E+01  9.21643894E+00 -7.14918227E-02  7.20845620E+00
  16   16   16     O    8   --   8.34730462E+01  9.18416272E+00  1.40862882E+00  7.18435453E+00
  17   17   17     O    8   --   8.56554137E+01  9.20767564E+00  3.77221277E-03  7.20519236E+00
  18   18   18     O    8   --   9.04820225E+01  9.24404329E+00 -1.75833262E+00  7.24055557E+00
  19   19   19     O    8   --   8.23795610E+01  9.23288067E+00  1.34355339E-01  7.23656001E+00
  20   20   20     O    8   --   8.32221631E+01  9.24376085E+00  1.13614761E+00  7.23751173E+00
  21   21   21     O    8   --   8.84496653E+01  9.19880040E+00  4.17584943E-01  7.20607368E+00
  22   22   22     O    8   --   9.11531901E+01  9.20880777E+00 -1.37389123E+00  7.21028911E+00
  23   23   23     O    8   --   8.81290882E+01  9.25119274E+00  3.11341950E-01  7.24498698E+00
  24   24   24     O    8   --   8.51917385E+01  9.21115405E+00  1.69678114E+00  7.20302013E+00
  25   25   25     O    8   --   9.23027082E+01  9.23332720E+00  3.42138474E-02  7.22324348E+00
  26   26   26     O    8   --   8.18187041E+01  9.22183839E+00  7.34006708E-02  7.23768838E+00
  27   27   27     O    8   --   8.37216617E+01  9.18728319E+00 -7.45225020E-01  7.18877525E+00
  28   28   28     O    8   --   8.49648972E+01  9.18986410E+00 -6.90478605E-02  7.20510796E+00
  29   29   29     O    8   --   8.41186188E+01  9.19462479E+00 -1.39116997E-01  7.19825813E+00
  30   30   30     O    8   --   8.48371897E+01  9.18550633E+00  4.86988672E-01  7.19667723E+00
  31   31   31     O    8   --   8.43856931E+01  9.18833915E+00  1.97358864E-01  7.19799156E+00
  32   32   32     O    8   --   8.47273017E+01  9.23194075E+00 -1.27868602E-01  7.19943080E+00
  33   33   33     O    8   --   8.30883728E+01  9.17424183E+00  2.26457574E-01  7.18343436E+00
  34   34   34     O    8   --   9.43698332E+01  9.20382476E+00 -3.56455385E-03  7.22767041E+00
  35   35   35     O    8   --   8.11377965E+01  9.24491502E+00 -1.38757374E-01  7.23365531E+00
  36   36   36     O    8   --   8.58282491E+01  9.24158386E+00 -2.60893511E-01  7.24295129E+00
  37   37   37     Zn   30  --   6.35753255E+01  2.78539630E+01 -2.92825539E-02  1.07084755E+01
  38   38   38     Zn   30  --   7.06957452E+01  2.80446083E+01 -4.40873002E-01  1.07616846E+01
  39   39   39     Zn   30  --   6.88618613E+01  2.77753723E+01 -1.52922052E-01  1.07161474E+01
  40   40   40     Zn   30  --   6.40000519E+01  2.88540896E+01 -5.75267287E-01  1.06976053E+01
  41   41   41     Zn   30  --   8.11678741E+01  2.77805682E+01 -1.42010790E-01  1.07529312E+01
  42   42   42     Zn   30  --   7.60904862E+01  3.87737121E+01  3.52702553E+00  1.07809614E+01
  43   43   43     Zn   30  --   7.09305911E+01  2.76116357E+01 -4.88788842E-02  1.07452311E+01
  44   44   44     Zn   30  --   8.14598258E+01  2.77237661E+01 -6.96974809E-02  1.07541465E+01
  45   45   45     Ce   58  --   1.02986624E+02  5.34957325E+01  4.91975475E-01  9.61462824E+00
  46   46   46     Ce   58  --   1.01817333E+02  5.40110980E+01  2.45279026E-01  9.61491471E+00
  47   47   47     Ce   58  --   1.07591995E+02  5.63884846E+01  8.32642448E-02  9.64205668E+00
  48   48   48     Ce   58  --   1.00710461E+02  5.57773130E+01 -8.08658250E-01  9.62927446E+00
  49   49   49     Ce   58  --   1.01339868E+02  5.38029056E+01  3.55857184E-01  9.62621629E+00
  50   50   50     Ce   58  --   1.05603348E+02  5.37556440E+01  2.38524106E-02  9.63906877E+00
  51   51   51     Ce   58  --   1.01388188E+02  5.41034825E+01 -2.43237838E-02  9.61654288E+00
  52   52   52     Ce   58  --   1.02194149E+02  5.34530992E+01 -9.64538211E-02  9.61617397E+00
  53   53   53     Ce   58  --   1.06603454E+02  5.38040695E+01 -1.82622919E-01  9.63471555E+00
  54   54   54     Ce   58  --   1.00134595E+02  5.35348640E+01 -1.73689402E-02  9.62644738E+00
  55   55   55     Ce   58  --   1.00757541E+02  5.36333904E+01  1.52635562E-01  9.62301965E+00
  56   56   56     Ce   58  --   1.02603596E+02  6.97380273E+01 -3.50054482E+00  9.61897578E+00
  57   57   57     Tl   81  --   1.95411603E+02  7.99209905E+01 -3.15142107E-01  1.43553892E+01
  58   58   58     Tl   81  --   1.97991574E+02  7.58534031E+01 -1.24038810E-01  1.43441272E+01
  59   59   59     Tl   81  --   1.94865622E+02  7.65843539E+01  3.54004601E-01  1.43938768E+01
  60   60   60     Tl   81  --   1.87351486E+02  7.52014468E+01 -2.36436998E-01  1.43424633E+01
  61   61   61     Tl   81  --   1.80645058E+02  7.78109799E+01 -2.30113921E-01  1.43421895E+01
  62   62   62     Tl   81  --   1.76084233E+02  7.52329862E+01  6.14537857E-01  1.43434257E+01
  63   63   63     Tl   81  --   1.67142964E+02  8.05124006E+01  2.44992435E-02  1.43288212E+01
  64   64   64     Tl   81  --   1.87358751E+02  7.76664960E+01 -1.35681176E+00  1.43475906E+01
------------------------------------------------------------------------------------------------
  Sum                            6.40605597E+03  1.85055938E+03  4.10338430E-13  5.76000002E+02
```

critic2 took 16.4 s, reading the grids included, with 16 threads (AMD EPYC).

The basins hold 576.000 of the cell's 576 valence electrons, and fill 949.28 of its 949.28 Å³. An atom's charge is the valence count that the calculation gives it, less the electrons N in its basin. Its radius is that of a sphere of the basin's volume.

| Site | Atoms | Fractional position | Valence | N | Charge (e) | Volume (Å³) | Radius (Å) |
| --- | --- | --- | --- | --- | --- | --- | --- |
| Ce1 | 1 | 0.148 0.385 0.506 | 12 | 9.615 | +2.385 | 15.26 | 1.54 |
| Ce2 | 1 | 0.145 0.886 0.508 | 12 | 9.615 | +2.385 | 15.09 | 1.53 |
| Ce3 | 1 | 0.446 0.687 0.342 | 12 | 9.642 | +2.358 | 15.94 | 1.56 |
| Ce4 | 1 | 0.856 0.592 0.681 | 12 | 9.629 | +2.371 | 14.92 | 1.53 |
| Ce5 | 1 | 0.347 0.594 0.680 | 12 | 9.626 | +2.374 | 15.02 | 1.53 |
| Ce6 | 1 | 0.450 0.168 0.335 | 12 | 9.639 | +2.361 | 15.65 | 1.55 |
| Ce7 | 1 | 0.649 0.883 0.512 | 12 | 9.617 | +2.383 | 15.02 | 1.53 |
| Ce8 | 1 | 0.649 0.386 0.509 | 12 | 9.616 | +2.384 | 15.14 | 1.53 |
| Ce9 | 1 | 0.931 0.176 0.339 | 12 | 9.635 | +2.365 | 15.80 | 1.56 |
| Ce10 | 1 | 0.350 0.093 0.675 | 12 | 9.626 | +2.374 | 14.84 | 1.52 |
| Ce11 | 1 | 0.855 0.094 0.680 | 12 | 9.623 | +2.377 | 14.93 | 1.53 |
| Ce12 | 1 | 0.944 0.673 0.341 | 12 | 9.619 | +2.381 | 15.20 | 1.54 |
| Tl1 | 1 | 0.489 0.195 0.104 | 15 | 14.355 | +0.645 | 28.96 | 1.90 |
| Tl2 | 1 | 0.816 0.528 0.924 | 15 | 14.344 | +0.656 | 29.34 | 1.91 |
| Tl3 | 1 | 0.463 0.747 0.059 | 15 | 14.394 | +0.606 | 28.88 | 1.90 |
| Tl4 | 1 | 0.261 0.519 0.932 | 15 | 14.342 | +0.658 | 27.76 | 1.88 |
| Tl5 | 1 | 0.762 0.493 0.161 | 15 | 14.342 | +0.658 | 26.77 | 1.86 |
| Tl6 | 1 | 0.283 0.046 0.913 | 15 | 14.343 | +0.657 | 26.09 | 1.84 |
| Tl7 | 1 | 0.023 0.204 0.089 | 15 | 14.329 | +0.671 | 24.77 | 1.81 |
| Tl8 | 1 | 0.796 0.024 0.937 | 15 | 14.348 | +0.652 | 27.76 | 1.88 |
| Zn1 | 1 | 0.068 0.308 0.805 | 12 | 10.709 | +1.291 | 9.42 | 1.31 |
| Zn2 | 1 | 0.228 0.912 0.206 | 12 | 10.762 | +1.238 | 10.48 | 1.36 |
| Zn3 | 1 | 0.747 0.946 0.206 | 12 | 10.716 | +1.284 | 10.20 | 1.35 |
| Zn4 | 1 | 0.069 0.814 0.808 | 12 | 10.698 | +1.302 | 9.48 | 1.31 |
| Zn5 | 1 | 0.572 0.816 0.792 | 12 | 10.753 | +1.247 | 12.03 | 1.42 |
| Zn6 | 1 | 0.042 0.798 0.059 | 12 | 10.781 | +1.219 | 11.28 | 1.39 |
| Zn7 | 1 | 0.192 0.482 0.191 | 12 | 10.745 | +1.255 | 10.51 | 1.36 |
| Zn8 | 1 | 0.571 0.315 0.791 | 12 | 10.754 | +1.246 | 12.07 | 1.42 |
| O1 | 1 | 0.333 0.822 0.762 | 6 | 7.234 | -1.234 | 12.20 | 1.43 |
| O2 | 1 | 0.330 0.324 0.757 | 6 | 7.232 | -1.232 | 11.95 | 1.42 |
| O3 | 1 | 0.243 0.965 0.085 | 6 | 7.230 | -1.230 | 12.40 | 1.44 |
| O4 | 1 | 0.336 0.297 0.227 | 6 | 7.217 | -1.217 | 15.29 | 1.54 |
| O5 | 1 | 0.995 0.953 0.260 | 6 | 7.244 | -1.244 | 13.13 | 1.46 |
| O6 | 1 | 0.454 0.950 0.245 | 6 | 7.237 | -1.237 | 12.73 | 1.45 |
| O7 | 1 | 0.842 0.937 0.090 | 6 | 7.224 | -1.224 | 14.14 | 1.50 |
| O8 | 1 | 0.076 0.572 0.770 | 6 | 7.239 | -1.239 | 12.02 | 1.42 |
| O9 | 1 | 0.170 0.154 0.414 | 6 | 7.222 | -1.222 | 13.52 | 1.48 |
| O10 | 1 | 0.169 0.659 0.427 | 6 | 7.188 | -1.188 | 12.38 | 1.44 |
| O11 | 1 | 0.376 0.366 0.586 | 6 | 7.199 | -1.199 | 12.75 | 1.45 |
| O12 | 1 | 0.373 0.865 0.592 | 6 | 7.196 | -1.196 | 12.52 | 1.44 |
| O13 | 1 | 0.125 0.612 0.596 | 6 | 7.200 | -1.200 | 12.62 | 1.44 |
| O14 | 1 | 0.037 0.270 0.928 | 6 | 7.205 | -1.205 | 13.28 | 1.47 |
| O15 | 1 | 0.424 0.906 0.422 | 6 | 7.208 | -1.208 | 12.49 | 1.44 |
| O16 | 1 | 0.914 0.903 0.427 | 6 | 7.184 | -1.184 | 12.37 | 1.43 |
| O17 | 1 | 0.623 0.613 0.600 | 6 | 7.205 | -1.205 | 12.69 | 1.45 |
| O18 | 1 | 0.039 0.792 0.932 | 6 | 7.241 | -1.241 | 13.41 | 1.47 |
| O19 | 1 | 0.830 0.321 0.763 | 6 | 7.237 | -1.237 | 12.21 | 1.43 |
| O20 | 1 | 0.827 0.822 0.766 | 6 | 7.237 | -1.237 | 12.33 | 1.43 |
| O21 | 1 | 0.713 0.177 0.253 | 6 | 7.206 | -1.206 | 13.11 | 1.46 |
| O22 | 1 | 0.712 0.703 0.262 | 6 | 7.210 | -1.210 | 13.51 | 1.48 |
| O23 | 1 | 0.234 0.668 0.260 | 6 | 7.245 | -1.245 | 13.06 | 1.46 |
| O24 | 1 | 0.962 0.437 0.260 | 6 | 7.203 | -1.203 | 12.62 | 1.44 |
| O25 | 1 | 0.175 0.592 0.081 | 6 | 7.223 | -1.223 | 13.68 | 1.48 |
| O26 | 1 | 0.577 0.074 0.765 | 6 | 7.238 | -1.238 | 12.12 | 1.43 |
| O27 | 1 | 0.670 0.654 0.430 | 6 | 7.189 | -1.189 | 12.41 | 1.44 |
| O28 | 1 | 0.672 0.157 0.425 | 6 | 7.205 | -1.205 | 12.59 | 1.44 |
| O29 | 1 | 0.877 0.864 0.596 | 6 | 7.198 | -1.198 | 12.47 | 1.44 |
| O30 | 1 | 0.877 0.364 0.593 | 6 | 7.197 | -1.197 | 12.57 | 1.44 |
| O31 | 1 | 0.625 0.113 0.595 | 6 | 7.198 | -1.198 | 12.50 | 1.44 |
| O32 | 1 | 0.126 0.117 0.588 | 6 | 7.199 | -1.199 | 12.56 | 1.44 |
| O33 | 1 | 0.920 0.407 0.426 | 6 | 7.183 | -1.183 | 12.31 | 1.43 |
| O34 | 1 | 0.426 0.411 0.409 | 6 | 7.228 | -1.228 | 13.98 | 1.49 |
| O35 | 1 | 0.084 0.070 0.760 | 6 | 7.234 | -1.234 | 12.02 | 1.42 |
| O36 | 1 | 0.579 0.567 0.774 | 6 | 7.243 | -1.243 | 12.72 | 1.45 |

For an error bar the charges were found again in r²SCAN with lighter settings: 500 eV, a 2×2×1 mesh, a grid of 108×108×240 points and no rVV10.

```
* Integrated atomic properties
# Integrable properties 1 to 4
# Id   cp   ncp   Name  Z   mult     Volume            Pop             Lap          electrons
  1    1    1      O    8   --   8.22151000E+01  9.32056364E+00  2.55482016E+00  7.23517969E+00
  2    2    2      O    8   --   8.06258701E+01  9.22717187E+00  3.71903572E-01  7.23338023E+00
  3    3    3      O    8   --   8.37211804E+01  9.21880531E+00 -7.75234278E-01  7.23131887E+00
  4    4    4      O    8   --   1.02940871E+02  9.20217569E+00 -5.85974658E-01  7.21766059E+00
  5    5    5      O    8   --   8.88063980E+01  9.21409904E+00 -2.21580260E-01  7.24511178E+00
  6    6    6      O    8   --   8.58007306E+01  9.24309291E+00  1.14283632E+00  7.23702987E+00
  7    7    7      O    8   --   9.57048757E+01  9.23512660E+00 -3.75888279E-01  7.22718227E+00
  8    8    8      O    8   --   8.11781132E+01  9.26952621E+00 -4.75230854E-01  7.24092027E+00
  9    9    9      O    8   --   9.10425755E+01  9.17228092E+00 -1.74247434E-01  7.22132938E+00
  10   10   10     O    8   --   8.35766736E+01  9.16641757E+00  4.32601833E-01  7.18952326E+00
  11   11   11     O    8   --   8.59881679E+01  9.13594826E+00 -1.06736618E-01  7.19995001E+00
  12   12   12     O    8   --   8.45238279E+01  9.18086611E+00  5.47576352E-01  7.19778518E+00
  13   13   13     O    8   --   8.51745638E+01  9.19413846E+00 -8.85661396E-02  7.20165232E+00
  14   14   14     O    8   --   8.95594599E+01  9.31665259E+00  9.82500877E-01  7.20734747E+00
  15   15   15     O    8   --   8.42733016E+01  9.25225320E+00 -5.51313744E-01  7.20962963E+00
  16   16   16     O    8   --   8.34780282E+01  9.12972177E+00  3.94867118E-01  7.18554165E+00
  17   17   17     O    8   --   8.57446683E+01  9.24479198E+00  1.02984724E-01  7.20675803E+00
  18   18   18     O    8   --   9.04504194E+01  9.20881591E+00  8.83509968E-01  7.24214161E+00
  19   19   19     O    8   --   8.23786950E+01  9.21300377E+00 -4.82632817E-01  7.23805093E+00
  20   20   20     O    8   --   8.32047346E+01  9.25140886E+00 -1.55650780E+00  7.23871250E+00
  21   21   21     O    8   --   8.84595674E+01  9.23578186E+00 -2.65001221E-02  7.20733540E+00
  22   22   22     O    8   --   9.13303929E+01  9.38524862E+00  2.18068892E-01  7.21225483E+00
  23   23   23     O    8   --   8.83844865E+01  9.23992578E+00 -4.06248020E-01  7.24639699E+00
  24   24   24     O    8   --   8.53500431E+01  9.20611691E+00  1.63953893E-01  7.20486055E+00
  25   25   25     O    8   --   9.25030208E+01  9.27528974E+00 -9.77837899E-01  7.22548173E+00
  26   26   26     O    8   --   8.17458439E+01  9.23494422E+00 -1.29930304E+00  7.23821907E+00
  27   27   27     O    8   --   8.37487301E+01  9.14233059E+00  1.05778023E-01  7.19008533E+00
  28   28   28     O    8   --   8.49996254E+01  9.21164667E+00 -2.22104735E-01  7.20656358E+00
  29   29   29     O    8   --   8.41621303E+01  9.19270167E+00  6.28223592E-01  7.19968088E+00
  30   30   30     O    8   --   8.48913014E+01  9.14764589E+00  6.30815219E-01  7.19802086E+00
  31   31   31     O    8   --   8.44223191E+01  9.16387371E+00  2.21554829E-01  7.19914522E+00
  32   32   32     O    8   --   8.47208071E+01  9.15130376E+00  8.72194341E-01  7.20057548E+00
  33   33   33     O    8   --   8.31376385E+01  9.17992704E+00 -4.75730445E-01  7.18524577E+00
  34   34   34     O    8   --   9.39886806E+01  9.21783409E+00 -4.82387791E-01  7.22601877E+00
  35   35   35     O    8   --   8.11591721E+01  9.20419194E+00  1.12249155E+00  7.23499604E+00
  36   36   36     O    8   --   8.56652627E+01  9.21366981E+00 -1.83391371E+00  7.24307163E+00
  37   37   37     Zn   30  --   6.34766733E+01  2.79644094E+01 -5.80129464E-01  1.07085503E+01
  38   38   38     Zn   30  --   7.06982296E+01  2.71879742E+01  1.18550121E-01  1.07628831E+01
  39   39   39     Zn   30  --   6.87550850E+01  2.73709878E+01 -3.89143035E-01  1.07157999E+01
  40   40   40     Zn   30  --   6.38918568E+01  2.80889358E+01 -4.12619570E-01  1.06969561E+01
  41   41   41     Zn   30  --   8.06084530E+01  3.24647510E+01  1.47971090E+00  1.07482592E+01
  42   42   42     Zn   30  --   7.59398710E+01  2.76145965E+01 -4.30828686E-02  1.07798250E+01
  43   43   43     Zn   30  --   7.10790919E+01  2.96229425E+01 -2.01190765E-01  1.07476014E+01
  44   44   44     Zn   30  --   8.07161941E+01  2.86014949E+01  1.16866325E+00  1.07485049E+01
  45   45   45     Ce   58  --   1.03035291E+02  5.34765096E+01  3.66685000E-01  9.61334194E+00
  46   46   46     Ce   58  --   1.01868026E+02  5.32348563E+01 -2.91685802E-01  9.61315042E+00
  47   47   47     Ce   58  --   1.07428259E+02  5.96366138E+01  1.51209041E+00  9.63886873E+00
  48   48   48     Ce   58  --   1.00783503E+02  5.32393834E+01 -9.91965636E-01  9.62770280E+00
  49   49   49     Ce   58  --   1.01405280E+02  5.36079954E+01  2.74585854E-01  9.62482943E+00
  50   50   50     Ce   58  --   1.06113180E+02  5.29596250E+01  9.77721119E-01  9.63954424E+00
  51   51   51     Ce   58  --   1.01412580E+02  5.44730618E+01 -4.12979168E-01  9.61402904E+00
  52   52   52     Ce   58  --   1.02212170E+02  5.41664948E+01  1.48500488E-01  9.61410986E+00
  53   53   53     Ce   58  --   1.06577233E+02  5.34469904E+01 -1.04616473E-01  9.63142838E+00
  54   54   54     Ce   58  --   1.00232440E+02  6.25570463E+01 -2.97633370E+00  9.62463612E+00
  55   55   55     Ce   58  --   1.00776050E+02  5.46731347E+01 -1.38561273E+00  9.62094678E+00
  56   56   56     Ce   58  --   1.02489929E+02  5.45808944E+01 -4.85416922E-01  9.61638672E+00
  57   57   57     Tl   81  --   1.95333412E+02  1.04941437E+02  3.24559475E-01  1.43540559E+01
  58   58   58     Tl   81  --   1.98325678E+02  9.17184581E+01  2.09626641E+00  1.43437196E+01
  59   59   59     Tl   81  --   1.94220012E+02  8.18484944E+01  2.52059808E+00  1.43885881E+01
  60   60   60     Tl   81  --   1.87703817E+02  8.08171896E+01  2.03441561E+00  1.43424390E+01
  61   61   61     Tl   81  --   1.80354630E+02  7.55702654E+01 -2.22573021E+00  1.43397627E+01
  62   62   62     Tl   81  --   1.76681631E+02  7.67382652E+01  1.64856694E+00  1.43452019E+01
  63   63   63     Tl   81  --   1.67123006E+02  7.51180964E+01 -2.66441384E+00  1.43271686E+01
  64   64   64     Tl   81  --   1.87757116E+02  7.95138489E+01 -1.76473611E+00  1.43475566E+01
------------------------------------------------------------------------------------------------
  Sum                            6.40605597E+03  1.88703405E+03 -2.40258924E-11  5.76000004E+02
```

critic2 took 12.2 s, reading the grids included, with 16 threads (AMD EPYC).

Then they were found with those settings in the hybrid HSE06.

```
       N       E                     dE             d eps       ncg     rms          rms(c)
DAV:   1    -0.526320196133E+03   -0.52632E+03   -0.98460E+00  5312   0.404E+01    0.316E+01
DAV:   2    -0.524795132050E+03    0.15251E+01   -0.49151E+00  4712   0.864E+00    0.361E+01
DAV:   3    -0.524751113785E+03    0.44018E-01   -0.17109E+00  4904   0.540E+00    0.470E+01
DAV:   4    -0.524804028224E+03   -0.52914E-01   -0.46352E-01  5104   0.252E+00    0.497E+01
DAV:   5    -0.524745712209E+03    0.58316E-01   -0.22491E-01  4656   0.175E+00    0.384E+01
DAV:   6    -0.524763174464E+03   -0.17462E-01   -0.13445E-01  5144   0.904E-01    0.261E+01
DAV:   7    -0.524760681847E+03    0.24926E-02   -0.10779E-02  2800   0.519E-01    0.195E+01
DAV:   8    -0.524760863678E+03   -0.18183E-03   -0.37036E-03  2704   0.269E-01    0.150E+01
DAV:   9    -0.524761278366E+03   -0.41469E-03   -0.41890E-03  2192   0.213E-01    0.118E+01
DAV:  10    -0.524761236028E+03    0.42338E-04   -0.91482E-04  1632   0.171E-01    0.900E+00
DAV:  11    -0.524761280555E+03   -0.44527E-04   -0.58226E-04  1632   0.144E-01    0.683E+00
DAV:  12    -0.524761325491E+03   -0.44936E-04   -0.52069E-04  1632   0.120E-01    0.517E+00
DAV:  13    -0.524761357315E+03   -0.31825E-04   -0.35754E-04  1632   0.133E-01    0.391E+00
DAV:  14    -0.524761390287E+03   -0.32972E-04   -0.32338E-04  1632   0.979E-02
   1 F= -.52476139E+03 E0= -.52476139E+03  d E =-.663780E-99
```

```
* Integrated atomic properties
# Integrable properties 1 to 4
# Id   cp   ncp   Name  Z   mult     Volume            Pop             Lap          electrons
  1    1    1      O    8   --   8.30714508E+01  9.36179558E+00  2.43848435E+00  7.27575980E+00
  2    2    2      O    8   --   8.14797673E+01  9.26898864E+00  1.23130987E-01  7.27450038E+00
  3    3    3      O    8   --   8.47799153E+01  9.24994439E+00 -8.63935004E-01  7.26224176E+00
  4    4    4      O    8   --   1.04037093E+02  9.24114016E+00 -6.61777437E-01  7.25593974E+00
  5    5    5      O    8   --   8.97743001E+01  9.25421948E+00 -3.12882396E-01  7.28485385E+00
  6    6    6      O    8   --   8.67693229E+01  9.28703506E+00  1.58977364E+00  7.28051643E+00
  7    7    7      O    8   --   9.67991457E+01  9.26516999E+00 -1.85432566E-01  7.25668194E+00
  8    8    8      O    8   --   8.20483054E+01  9.31156836E+00 -4.70963262E-01  7.28218248E+00
  9    9    9      O    8   --   9.19472436E+01  9.22901971E+00 -1.26885017E-01  7.27822361E+00
  10   10   10     O    8   --   8.43373975E+01  9.22293363E+00  3.28011546E-01  7.24596908E+00
  11   11   11     O    8   --   8.68093042E+01  9.19180115E+00  4.51271407E-02  7.25630849E+00
  12   12   12     O    8   --   8.53448780E+01  9.23785997E+00  2.53645626E-01  7.25483693E+00
  13   13   13     O    8   --   8.59721100E+01  9.25047137E+00 -2.62438248E-02  7.25787349E+00
  14   14   14     O    8   --   9.07940050E+01  9.35343055E+00  8.95604552E-01  7.24415998E+00
  15   15   15     O    8   --   8.50062413E+01  9.30535672E+00 -3.77320696E-01  7.26299501E+00
  16   16   16     O    8   --   8.42549350E+01  9.18741674E+00  3.76214863E-01  7.24336184E+00
  17   17   17     O    8   --   8.66025334E+01  9.30130117E+00  8.31153256E-03  7.26346366E+00
  18   18   18     O    8   --   9.15593557E+01  9.24048911E+00  8.79834441E-01  7.27306624E+00
  19   19   19     O    8   --   8.32499613E+01  9.25438912E+00 -4.86845850E-01  7.27873754E+00
  20   20   20     O    8   --   8.41033945E+01  9.29329218E+00 -1.91905743E+00  7.27986330E+00
  21   21   21     O    8   --   8.94246493E+01  9.28304534E+00  1.45528471E-01  7.25403315E+00
  22   22   22     O    8   --   9.22920721E+01  9.42773441E+00  2.65256275E-01  7.25466430E+00
  23   23   23     O    8   --   8.92321179E+01  9.27743637E+00 -2.52080038E-01  7.28374564E+00
  24   24   24     O    8   --   8.61664446E+01  9.24866726E+00  1.67381578E-01  7.24693183E+00
  25   25   25     O    8   --   9.35499367E+01  9.30452107E+00 -8.95442764E-01  7.25423020E+00
  26   26   26     O    8   --   8.26380318E+01  9.27767794E+00 -1.05867094E+00  7.28019939E+00
  27   27   27     O    8   --   8.45156879E+01  9.19938555E+00  2.22869415E-01  7.24746131E+00
  28   28   28     O    8   --   8.57509655E+01  9.26642655E+00 -2.49132701E-01  7.26171411E+00
  29   29   29     O    8   --   8.49679489E+01  9.24910943E+00  4.36796538E-01  7.25614206E+00
  30   30   30     O    8   --   8.57147832E+01  9.20485634E+00  6.18941772E-01  7.25547873E+00
  31   31   31     O    8   --   8.52534053E+01  9.22059990E+00  1.70698709E-01  7.25598137E+00
  32   32   32     O    8   --   8.55108842E+01  9.20742117E+00  1.02627584E+00  7.25658599E+00
  33   33   33     O    8   --   8.38794617E+01  9.23635439E+00 -4.40704374E-01  7.24191788E+00
  34   34   34     O    8   --   9.49222844E+01  9.27352000E+00 -4.57944686E-01  7.28209605E+00
  35   35   35     O    8   --   8.19795070E+01  9.24504419E+00  8.89541251E-01  7.27509272E+00
  36   36   36     O    8   --   8.66532430E+01  9.25670478E+00 -1.70655723E+00  7.28529949E+00
  37   37   37     Zn   30  --   6.26399915E+01  2.79571187E+01 -6.01895031E-01  1.07013655E+01
  38   38   38     Zn   30  --   6.95803951E+01  2.71782809E+01  8.96765675E-02  1.07533711E+01
  39   39   39     Zn   30  --   6.76980198E+01  2.73590075E+01 -4.35691660E-01  1.07039401E+01
  40   40   40     Zn   30  --   6.30250019E+01  2.80803240E+01 -4.16935263E-01  1.06884263E+01
  41   41   41     Zn   30  --   7.86543963E+01  3.24443555E+01  1.38237756E+00  1.07286587E+01
  42   42   42     Zn   30  --   7.47463237E+01  2.76003694E+01 -8.14087879E-02  1.07650583E+01
  43   43   43     Zn   30  --   7.00612504E+01  2.96184586E+01 -1.85857820E-01  1.07431331E+01
  44   44   44     Zn   30  --   7.87561487E+01  2.85816293E+01  1.39281015E+00  1.07292929E+01
  45   45   45     Ce   58  --   1.01404919E+02  5.33622192E+01  3.13562779E-01  9.49618485E+00
  46   46   46     Ce   58  --   1.00264422E+02  5.31171819E+01 -1.98009850E-01  9.49672607E+00
  47   47   47     Ce   58  --   1.05699151E+02  5.95209890E+01  9.74376041E-01  9.52391452E+00
  48   48   48     Ce   58  --   9.92931487E+01  5.31213626E+01 -7.65492696E-01  9.51080325E+00
  49   49   49     Ce   58  --   9.98998172E+01  5.34903242E+01  2.05548775E-01  9.50814662E+00
  50   50   50     Ce   58  --   1.04488701E+02  5.28472947E+01  6.27207136E-01  9.52825008E+00
  51   51   51     Ce   58  --   9.98228747E+01  5.43563334E+01 -3.74960433E-01  9.49778994E+00
  52   52   52     Ce   58  --   1.00599058E+02  5.40492219E+01  1.84925095E-01  9.49770036E+00
  53   53   53     Ce   58  --   1.04900731E+02  5.33301032E+01 -2.98958207E-02  9.51572113E+00
  54   54   54     Ce   58  --   9.87401187E+01  6.24399203E+01 -2.80807559E+00  9.50814389E+00
  55   55   55     Ce   58  --   9.92756948E+01  5.45555643E+01 -9.71338888E-01  9.50415253E+00
  56   56   56     Ce   58  --   1.00926502E+02  5.44615676E+01 -3.83481790E-01  9.49797869E+00
  57   57   57     Tl   81  --   1.94833413E+02  1.04917163E+02  4.75573529E-01  1.43299216E+01
  58   58   58     Tl   81  --   1.97699447E+02  9.16914466E+01  2.08997327E+00  1.43164820E+01
  59   59   59     Tl   81  --   1.94028167E+02  8.18285389E+01  3.55515004E+00  1.43677148E+01
  60   60   60     Tl   81  --   1.87372268E+02  8.07918942E+01  8.53167476E-01  1.43165115E+01
  61   61   61     Tl   81  --   1.80143446E+02  7.55531314E+01 -2.24558080E+00  1.43228484E+01
  62   62   62     Tl   81  --   1.76279678E+02  7.67112706E+01  1.04097166E+00  1.43178731E+01
  63   63   63     Tl   81  --   1.66503093E+02  7.50938453E+01 -2.91178348E+00  1.43022343E+01
  64   64   64     Tl   81  --   1.87527714E+02  7.94916290E+01 -1.16446447E+00  1.43245512E+01
------------------------------------------------------------------------------------------------
  Sum                            6.40605597E+03  1.88703667E+03 -1.18787202E-11  5.76000004E+02
```

The error bar is the root of the sum of the squares of the two changes in each element's mean. It covers the settings and the choice between these two functionals, and not the choice of how to divide space. The runs have the same k-points, so it doesn't cover those either.

| Element | First run (e) | Lighter settings (e) | HSE06 (e) | ± |
| --- | --- | --- | --- | --- |
| Ce | +2.375 | +2.377 | +2.493 | 0.116 |
| Tl | +0.650 | +0.651 | +0.675 | 0.024 |
| Zn | +1.260 | +1.261 | +1.273 | 0.012 |
| O | -1.216 | -1.217 | -1.264 | 0.047 |

Hirshfeld's rule divides space otherwise. It shares the density at each point among the atoms in proportion to their free, neutral densities, and usually gives smaller charges. Here it was applied to the smooth valence density of the first run.

```
* Integrated atomic properties
# Integrable properties 1 to 4
# Id   cp   ncp   Name  Z   mult     Volume            Pop             Lap          electrons
  1    1    1      O    8   --   5.17714131E+01  8.35295653E+00 -2.40868336E+00  6.34649195E+00
  2    2    2      O    8   --   5.10613382E+01  8.32114002E+00 -2.43727455E+00  6.34595496E+00
  3    3    3      O    8   --   5.48848797E+01  8.48872562E+00 -2.10048457E+00  6.38765960E+00
  4    4    4      O    8   --   5.90575517E+01  8.35064649E+00 -2.24443140E+00  6.36603288E+00
  5    5    5      O    8   --   5.31318552E+01  8.34774344E+00 -2.43347167E+00  6.34623383E+00
  6    6    6      O    8   --   5.31069886E+01  8.35815097E+00 -2.40580320E+00  6.35235522E+00
  7    7    7      O    8   --   5.96314897E+01  8.41031554E+00 -1.97746371E+00  6.38931189E+00
  8    8    8      O    8   --   5.14429354E+01  8.36021409E+00 -2.43579491E+00  6.34805960E+00
  9    9    9      O    8   --   5.32705088E+01  8.31745131E+00 -2.70896501E+00  6.33079593E+00
  10   10   10     O    8   --   5.08179003E+01  8.31896622E+00 -2.70296231E+00  6.32009677E+00
  11   11   11     O    8   --   5.16122738E+01  8.32744692E+00 -2.70376287E+00  6.32329392E+00
  12   12   12     O    8   --   5.11371144E+01  8.31169577E+00 -2.70284704E+00  6.32334425E+00
  13   13   13     O    8   --   5.13999255E+01  8.38235222E+00 -2.70719679E+00  6.32452011E+00
  14   14   14     O    8   --   5.86150989E+01  8.40028693E+00 -2.04572391E+00  6.40777038E+00
  15   15   15     O    8   --   5.07799655E+01  8.33683499E+00 -2.72937056E+00  6.32610379E+00
  16   16   16     O    8   --   5.09612464E+01  8.32207750E+00 -2.68892970E+00  6.31989742E+00
  17   17   17     O    8   --   5.17401974E+01  8.33123073E+00 -2.70032117E+00  6.32665785E+00
  18   18   18     O    8   --   5.73626665E+01  8.40063244E+00 -2.08229480E+00  6.39334881E+00
  19   19   19     O    8   --   5.17239244E+01  8.34637939E+00 -2.41010008E+00  6.34715699E+00
  20   20   20     O    8   --   5.22414759E+01  8.35719883E+00 -2.39308781E+00  6.34833454E+00
  21   21   21     O    8   --   5.48541890E+01  8.35678360E+00 -2.39344682E+00  6.36096976E+00
  22   22   22     O    8   --   5.43540743E+01  8.35647941E+00 -2.41286779E+00  6.35393496E+00
  23   23   23     O    8   --   5.22283277E+01  8.35073675E+00 -2.41747146E+00  6.34145381E+00
  24   24   24     O    8   --   5.25652311E+01  8.36159881E+00 -2.40894314E+00  6.34903788E+00
  25   25   25     O    8   --   5.81141313E+01  8.40362633E+00 -1.96986870E+00  6.38958788E+00
  26   26   26     O    8   --   5.21807367E+01  8.33609035E+00 -2.36539745E+00  6.34942342E+00
  27   27   27     O    8   --   5.08777929E+01  8.32153283E+00 -2.69841609E+00  6.32059191E+00
  28   28   28     O    8   --   5.10876526E+01  8.31281762E+00 -2.71702018E+00  6.32559796E+00
  29   29   29     O    8   --   5.10368632E+01  8.32297383E+00 -2.70478244E+00  6.32425745E+00
  30   30   30     O    8   --   5.14389921E+01  8.31513298E+00 -2.69295173E+00  6.32417590E+00
  31   31   31     O    8   --   5.12066255E+01  8.31703594E+00 -2.70010260E+00  6.32442979E+00
  32   32   32     O    8   --   5.10490418E+01  8.35791634E+00 -2.71529855E+00  6.32298742E+00
  33   33   33     O    8   --   5.06405996E+01  8.31226598E+00 -2.69826673E+00  6.31888650E+00
  34   34   34     O    8   --   5.38510694E+01  8.31052925E+00 -2.70523143E+00  6.33239316E+00
  35   35   35     O    8   --   5.09036014E+01  8.35784023E+00 -2.45056406E+00  6.34349580E+00
  36   36   36     O    8   --   5.39906820E+01  8.35388642E+00 -2.32134285E+00  6.35307467E+00
  37   37   37     Zn   30  --   9.22569237E+01  2.87495560E+01  1.61577449E+00  1.16094838E+01
  38   38   38     Zn   30  --   9.87878570E+01  2.88855906E+01  1.41994049E+00  1.16076271E+01
  39   39   39     Zn   30  --   1.01210459E+02  2.86347815E+01  1.58952835E+00  1.15812674E+01
  40   40   40     Zn   30  --   9.37353490E+01  2.97538284E+01  1.64958635E+00  1.16028502E+01
  41   41   41     Zn   30  --   1.08820847E+02  2.85677932E+01  1.26620684E+00  1.15469183E+01
  42   42   42     Zn   30  --   1.08031954E+02  3.96519761E+01  1.69217970E+00  1.16604399E+01
  43   43   43     Zn   30  --   1.06145206E+02  2.84974334E+01  1.55613539E+00  1.16356803E+01
  44   44   44     Zn   30  --   1.09113803E+02  2.85088191E+01  1.25510278E+00  1.15458442E+01
  45   45   45     Ce   58  --   1.72241831E+02  5.52432819E+01  5.42232713E+00  1.13662859E+01
  46   46   46     Ce   58  --   1.70109207E+02  5.57655022E+01  5.45257248E+00  1.13736575E+01
  47   47   47     Ce   58  --   1.86008066E+02  5.81754215E+01  5.64364137E+00  1.14307503E+01
  48   48   48     Ce   58  --   1.68756168E+02  5.76267495E+01  5.97890010E+00  1.14776409E+01
  49   49   49     Ce   58  --   1.70344574E+02  5.56460655E+01  5.95198654E+00  1.14686887E+01
  50   50   50     Ce   58  --   1.84783627E+02  5.55703243E+01  5.67099233E+00  1.14544136E+01
  51   51   51     Ce   58  --   1.69001653E+02  5.58618467E+01  5.46811066E+00  1.13792649E+01
  52   52   52     Ce   58  --   1.71169640E+02  5.52079739E+01  5.44326620E+00  1.13753367E+01
  53   53   53     Ce   58  --   1.81913227E+02  5.56048214E+01  5.68731487E+00  1.14359571E+01
  54   54   54     Ce   58  --   1.67266114E+02  5.53808900E+01  5.97136183E+00  1.14715043E+01
  55   55   55     Ce   58  --   1.69688455E+02  5.54779518E+01  5.97307999E+00  1.14670780E+01
  56   56   56     Ce   58  --   1.74628812E+02  7.15522982E+01  5.85138367E+00  1.14327171E+01
  57   57   57     Tl   81  --   2.07722573E+02  8.02648576E+01  1.02060802E+00  1.47057093E+01
  58   58   58     Tl   81  --   2.12557179E+02  7.61782183E+01  9.78602857E-01  1.46734990E+01
  59   59   59     Tl   81  --   2.07803011E+02  7.69170724E+01  1.00888787E+00  1.47309189E+01
  60   60   60     Tl   81  --   2.01007552E+02  7.55666620E+01  1.17896240E+00  1.47124593E+01
  61   61   61     Tl   81  --   1.92430764E+02  7.81440571E+01  1.00125629E+00  1.46849743E+01
  62   62   62     Tl   81  --   1.89150562E+02  7.55839165E+01  1.15798033E+00  1.47007171E+01
  63   63   63     Tl   81  --   1.82507145E+02  8.09071362E+01  1.28937156E+00  1.47299226E+01
  64   64   64     Tl   81  --   2.02733054E+02  7.80448631E+01  1.19588056E+00  1.47306764E+01
------------------------------------------------------------------------------------------------
  Sum                            6.40605597E+03  1.85055938E+03 -2.98403369E-09  5.76000002E+02
```

critic2 took 29.6 s, reading the grids included, with 16 threads (AMD EPYC).

| Element | Valence | Mean N | Hirshfeld charge (e) | Bader charge (e) |
| --- | --- | --- | --- | --- |
| Ce | 12 | 11.428 | +0.572 | +2.375 |
| Tl | 15 | 14.709 | +0.291 | +0.650 |
| Zn | 12 | 11.599 | +0.401 | +1.260 |
| O | 6 | 6.345 | -0.345 | -1.216 |

The nominal charges are oxidation states that were assumed with the composition, and not calculated, so they need not be this structure's. Against them the mean Bader charges are Ce +2.37 for +4 (59%), Tl +0.65 for +1 (65%), Zn +1.26 for +2 (63%) and O -1.22 for -2 (61%).

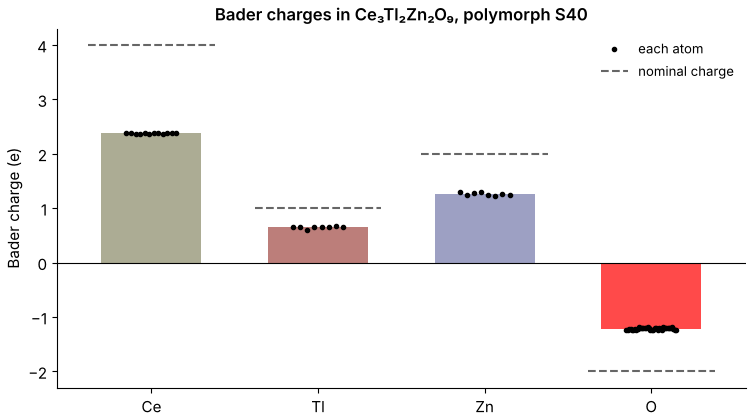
The Bader charge of each atom (dots) and each element's mean (bars), with the assumed nominal charges (dashed).

Neighbours are pairs with no third atom in the sphere that they span, and within 1.2 times either atom's nearest distance, with each distance scaled by the two covalent radii. A contact with under a fifth of the density of the densest one between the same elements is left out, as is one whose line dips twice. Along each pair's straight line the density of all electrons was interpolated, and its least value found. That lies close to the bond critical point of an unbent bond. It is low where closed shells touch, and higher where electrons are shared. Its place divides the distance into two radii.

| Pair | Distance (Å) | In the cell | Least density (e/Å³) | First radius (Å) | Second radius (Å) |
| --- | --- | --- | --- | --- | --- |
| Zn7–O4 | 1.899 | 1 | 0.703 | 0.93 | 0.97 |
| Zn7–O25 | 1.905 | 1 | 0.702 | 0.93 | 0.97 |
| Zn6–O25 | 1.915 | 1 | 0.688 | 0.94 | 0.98 |
| Zn6–O7 | 1.924 | 1 | 0.677 | 0.94 | 0.98 |
| Zn2–O5 | 1.931 | 1 | 0.652 | 0.95 | 0.98 |
| Zn2–O3 | 1.936 | 1 | 0.657 | 0.95 | 0.99 |
| Zn3–O7 | 1.941 | 1 | 0.646 | 0.95 | 0.99 |
| Zn8–O36 | 1.946 | 1 | 0.631 | 0.95 | 0.99 |
| Zn1–O14 | 1.954 | 1 | 0.629 | 0.96 | 1.00 |
| Zn5–O20 | 1.960 | 1 | 0.614 | 0.96 | 1.00 |
| Zn8–O26 | 1.960 | 1 | 0.612 | 0.96 | 1.00 |
| Zn2–O6 | 1.962 | 1 | 0.613 | 0.96 | 1.00 |
| Zn5–O1 | 1.966 | 1 | 0.604 | 0.96 | 1.00 |
| Zn4–O18 | 1.969 | 1 | 0.598 | 0.96 | 1.00 |
| Zn7–O24 | 1.969 | 1 | 0.594 | 0.96 | 1.00 |
| Zn7–O23 | 1.969 | 1 | 0.588 | 0.96 | 1.00 |
| Zn5–O36 | 1.979 | 1 | 0.583 | 0.97 | 1.01 |
| Zn2–O23 | 1.985 | 1 | 0.577 | 0.97 | 1.01 |
| Zn8–O19 | 1.991 | 1 | 0.568 | 0.98 | 1.02 |
| Zn5–O26 | 1.993 | 1 | 0.565 | 0.98 | 1.02 |
| Zn3–O22 | 1.996 | 1 | 0.560 | 0.98 | 1.02 |
| Zn8–O2 | 2.006 | 1 | 0.550 | 0.98 | 1.02 |
| Zn3–O21 | 2.023 | 1 | 0.530 | 0.99 | 1.03 |
| Zn1–O19 | 2.034 | 1 | 0.507 | 1.00 | 1.04 |
| Zn4–O35 | 2.038 | 1 | 0.504 | 1.00 | 1.04 |
| Zn4–O8 | 2.043 | 1 | 0.500 | 1.00 | 1.04 |
| Zn6–O18 | 2.048 | 1 | 0.492 | 1.00 | 1.04 |
| Zn1–O35 | 2.050 | 1 | 0.491 | 1.00 | 1.05 |
| Zn1–O8 | 2.062 | 1 | 0.479 | 1.01 | 1.05 |
| Zn4–O20 | 2.068 | 1 | 0.467 | 1.01 | 1.05 |
| Zn1–O2 | 2.070 | 1 | 0.466 | 1.01 | 1.06 |
| Zn4–O1 | 2.078 | 1 | 0.456 | 1.02 | 1.06 |
| Zn6–O3 | 2.136 | 1 | 0.416 | 1.05 | 1.09 |
| Zn3–O5 | 2.206 | 1 | 0.345 | 1.08 | 1.13 |
| Zn3–O6 | 2.273 | 1 | 0.294 | 1.11 | 1.16 |
| Ce6–O4 | 2.181 | 1 | 0.694 | 1.20 | 0.98 |
| Ce3–O15 | 2.242 | 1 | 0.610 | 1.23 | 1.01 |
| Ce3–O23 | 2.244 | 1 | 0.616 | 1.21 | 1.03 |
| Ce9–O24 | 2.258 | 1 | 0.594 | 1.22 | 1.04 |
| Ce3–O34 | 2.275 | 1 | 0.567 | 1.23 | 1.05 |
| Ce3–O22 | 2.276 | 1 | 0.570 | 1.23 | 1.05 |
| Ce9–O28 | 2.277 | 1 | 0.564 | 1.23 | 1.05 |
| Ce6–O21 | 2.283 | 1 | 0.568 | 1.23 | 1.05 |
| Ce9–O5 | 2.283 | 1 | 0.563 | 1.23 | 1.05 |
| Ce5–O2 | 2.298 | 1 | 0.550 | 1.24 | 1.06 |
| Ce8–O11 | 2.299 | 1 | 0.538 | 1.26 | 1.03 |
| Ce8–O27 | 2.301 | 1 | 0.537 | 1.27 | 1.04 |
| Ce1–O11 | 2.304 | 1 | 0.533 | 1.27 | 1.04 |
| Ce7–O16 | 2.306 | 1 | 0.534 | 1.27 | 1.04 |
| Ce1–O33 | 2.307 | 1 | 0.529 | 1.27 | 1.04 |
| Ce2–O10 | 2.308 | 1 | 0.529 | 1.27 | 1.04 |
| Ce10–O35 | 2.314 | 1 | 0.532 | 1.25 | 1.06 |
| Ce5–O13 | 2.315 | 1 | 0.519 | 1.25 | 1.06 |
| Ce9–O21 | 2.316 | 1 | 0.530 | 1.27 | 1.04 |
| Ce6–O15 | 2.317 | 1 | 0.512 | 1.27 | 1.04 |
| Ce12–O22 | 2.318 | 1 | 0.523 | 1.25 | 1.07 |
| Ce11–O35 | 2.319 | 1 | 0.524 | 1.25 | 1.07 |
| Ce2–O32 | 2.321 | 1 | 0.511 | 1.28 | 1.04 |
| Ce5–O1 | 2.324 | 1 | 0.520 | 1.25 | 1.07 |
| Ce12–O33 | 2.324 | 1 | 0.507 | 1.25 | 1.07 |
| Ce1–O32 | 2.326 | 1 | 0.506 | 1.28 | 1.05 |
| Ce7–O27 | 2.326 | 1 | 0.507 | 1.28 | 1.05 |
| Ce9–O9 | 2.327 | 1 | 0.503 | 1.26 | 1.07 |
| Ce4–O13 | 2.331 | 1 | 0.499 | 1.26 | 1.07 |
| Ce1–O10 | 2.335 | 1 | 0.494 | 1.26 | 1.07 |
| Ce5–O17 | 2.336 | 1 | 0.494 | 1.26 | 1.07 |
| Ce8–O33 | 2.336 | 1 | 0.495 | 1.28 | 1.05 |
| Ce2–O16 | 2.337 | 1 | 0.494 | 1.29 | 1.05 |
| Ce4–O19 | 2.337 | 1 | 0.506 | 1.26 | 1.08 |
| Ce10–O2 | 2.337 | 1 | 0.505 | 1.26 | 1.08 |
| Ce10–O31 | 2.338 | 1 | 0.492 | 1.26 | 1.08 |
| Ce11–O19 | 2.340 | 1 | 0.501 | 1.26 | 1.08 |
| Ce2–O29 | 2.342 | 1 | 0.488 | 1.26 | 1.08 |
| Ce6–O34 | 2.342 | 1 | 0.481 | 1.26 | 1.08 |
| Ce10–O12 | 2.343 | 1 | 0.486 | 1.27 | 1.08 |
| Ce7–O12 | 2.345 | 1 | 0.484 | 1.27 | 1.08 |
| Ce7–O29 | 2.345 | 1 | 0.483 | 1.27 | 1.08 |
| Ce2–O12 | 2.346 | 1 | 0.484 | 1.27 | 1.08 |
| Ce8–O30 | 2.346 | 1 | 0.484 | 1.27 | 1.08 |
| Ce4–O17 | 2.348 | 1 | 0.480 | 1.27 | 1.08 |
| Ce7–O31 | 2.350 | 1 | 0.478 | 1.27 | 1.08 |
| Ce4–O8 | 2.352 | 1 | 0.490 | 1.27 | 1.08 |
| Ce6–O6 | 2.352 | 1 | 0.488 | 1.27 | 1.08 |
| Ce12–O10 | 2.352 | 1 | 0.476 | 1.27 | 1.08 |
| Ce6–O9 | 2.353 | 1 | 0.473 | 1.27 | 1.08 |
| Ce11–O29 | 2.354 | 1 | 0.473 | 1.27 | 1.08 |
| Ce8–O28 | 2.355 | 1 | 0.471 | 1.27 | 1.08 |
| Ce10–O32 | 2.360 | 1 | 0.466 | 1.27 | 1.09 |
| Ce12–O24 | 2.360 | 1 | 0.475 | 1.27 | 1.09 |
| Ce11–O30 | 2.366 | 1 | 0.462 | 1.28 | 1.09 |
| Ce1–O30 | 2.369 | 1 | 0.460 | 1.28 | 1.09 |
| Ce4–O20 | 2.369 | 1 | 0.472 | 1.28 | 1.09 |
| Ce4–O29 | 2.369 | 1 | 0.456 | 1.28 | 1.09 |
| Ce11–O31 | 2.369 | 1 | 0.458 | 1.28 | 1.09 |
| Ce8–O31 | 2.370 | 1 | 0.457 | 1.28 | 1.09 |
| Ce11–O20 | 2.372 | 1 | 0.468 | 1.28 | 1.09 |
| Ce10–O1 | 2.374 | 1 | 0.465 | 1.28 | 1.09 |
| Ce6–O28 | 2.376 | 1 | 0.450 | 1.31 | 1.07 |
| Ce12–O16 | 2.377 | 1 | 0.450 | 1.28 | 1.09 |
| Ce3–O27 | 2.379 | 1 | 0.449 | 1.31 | 1.07 |
| Ce5–O8 | 2.380 | 1 | 0.457 | 1.29 | 1.09 |
| Ce3–O10 | 2.383 | 1 | 0.442 | 1.31 | 1.07 |
| Ce4–O30 | 2.383 | 1 | 0.444 | 1.29 | 1.10 |
| Ce5–O12 | 2.383 | 1 | 0.443 | 1.29 | 1.10 |
| Ce7–O17 | 2.383 | 1 | 0.443 | 1.29 | 1.10 |
| Ce11–O32 | 2.389 | 1 | 0.434 | 1.29 | 1.10 |
| Ce7–O28 | 2.390 | 1 | 0.434 | 1.29 | 1.10 |
| Ce12–O27 | 2.393 | 1 | 0.432 | 1.29 | 1.10 |
| Ce2–O13 | 2.395 | 1 | 0.431 | 1.29 | 1.10 |
| Ce9–O16 | 2.395 | 1 | 0.431 | 1.29 | 1.10 |
| Ce11–O26 | 2.395 | 1 | 0.446 | 1.29 | 1.10 |
| Ce7–O15 | 2.397 | 1 | 0.425 | 1.29 | 1.10 |
| Ce9–O33 | 2.397 | 1 | 0.428 | 1.29 | 1.10 |
| Ce10–O11 | 2.402 | 1 | 0.423 | 1.30 | 1.10 |
| Ce10–O26 | 2.403 | 1 | 0.439 | 1.30 | 1.11 |
| Ce12–O5 | 2.404 | 1 | 0.432 | 1.30 | 1.11 |
| Ce3–O6 | 2.405 | 1 | 0.435 | 1.30 | 1.11 |
| Ce1–O13 | 2.406 | 1 | 0.420 | 1.30 | 1.11 |
| Ce2–O15 | 2.410 | 1 | 0.412 | 1.30 | 1.11 |
| Ce8–O17 | 2.413 | 1 | 0.413 | 1.30 | 1.11 |
| Ce2–O9 | 2.420 | 1 | 0.409 | 1.31 | 1.11 |
| Ce4–O36 | 2.441 | 1 | 0.405 | 1.32 | 1.12 |
| Ce12–O23 | 2.447 | 1 | 0.388 | 1.32 | 1.13 |
| Ce1–O9 | 2.451 | 1 | 0.379 | 1.32 | 1.13 |
| Ce5–O11 | 2.454 | 1 | 0.374 | 1.33 | 1.13 |
| Ce1–O34 | 2.479 | 1 | 0.355 | 1.34 | 1.14 |
| Ce5–O36 | 2.489 | 1 | 0.362 | 1.34 | 1.14 |
| Ce8–O34 | 2.499 | 1 | 0.340 | 1.35 | 1.15 |
| Tl5–O24 | 2.365 | 1 | 0.388 | 1.25 | 1.11 |
| Tl1–O4 | 2.391 | 1 | 0.371 | 1.27 | 1.12 |
| Tl3–O3 | 2.429 | 1 | 0.347 | 1.29 | 1.14 |
| Tl5–O22 | 2.434 | 1 | 0.330 | 1.29 | 1.14 |
| Tl7–O7 | 2.492 | 1 | 0.309 | 1.32 | 1.17 |
| Tl3–O25 | 2.494 | 1 | 0.308 | 1.32 | 1.17 |
| Tl7–O3 | 2.515 | 1 | 0.286 | 1.33 | 1.18 |
| Tl4–O25 | 2.534 | 1 | 0.274 | 1.34 | 1.19 |
| Tl8–O7 | 2.540 | 1 | 0.269 | 1.35 | 1.19 |
| Tl7–O14 | 2.563 | 1 | 0.253 | 1.36 | 1.20 |
| Tl6–O14 | 2.580 | 1 | 0.257 | 1.37 | 1.21 |
| Tl8–O18 | 2.602 | 1 | 0.244 | 1.38 | 1.22 |
| Tl4–O14 | 2.608 | 1 | 0.243 | 1.38 | 1.23 |
| Tl2–O14 | 2.630 | 1 | 0.232 | 1.39 | 1.24 |
| Tl8–O14 | 2.639 | 1 | 0.226 | 1.40 | 1.24 |
| Tl1–O3 | 2.683 | 1 | 0.206 | 1.42 | 1.26 |
| Tl6–O18 | 2.686 | 1 | 0.210 | 1.42 | 1.26 |
| Tl5–O21 | 2.703 | 1 | 0.189 | 1.43 | 1.27 |
| Tl2–O18 | 2.707 | 1 | 0.200 | 1.43 | 1.27 |
| Tl4–O18 | 2.724 | 1 | 0.191 | 1.44 | 1.28 |
| Tl6–O3 | 2.736 | 1 | 0.182 | 1.45 | 1.29 |
| Tl1–O6 | 2.765 | 1 | 0.173 | 1.47 | 1.30 |
| Tl2–O8 | 2.973 | 1 | 0.120 | 1.58 | 1.40 |
| Tl5–Tl7 | 3.231 | 1 | 0.149 | 1.58 | 1.65 |
| Tl3–Tl4 | 3.376 | 1 | 0.105 | 1.69 | 1.69 |
| Tl1–Tl5 | 3.411 | 1 | 0.104 | 1.71 | 1.71 |
| Tl2–Tl4 | 3.462 | 1 | 0.078 | 1.73 | 1.73 |
| Tl3–Tl5 | 3.480 | 1 | 0.102 | 1.74 | 1.74 |
| Tl3–Tl6 | 3.506 | 1 | 0.084 | 1.72 | 1.79 |
| Tl3–Tl8 | 3.583 | 1 | 0.081 | 1.79 | 1.79 |
| Tl6–Tl7 | 3.589 | 1 | 0.069 | 1.79 | 1.79 |
| Tl4–Tl7 | 3.619 | 1 | 0.067 | 1.77 | 1.85 |
| Tl1–Tl7 | 3.646 | 1 | 0.066 | 1.79 | 1.86 |
| Tl1–Tl8 | 3.719 | 1 | 0.065 | 1.90 | 1.82 |
| Tl2–Tl5 | 3.758 | 1 | 0.063 | 1.84 | 1.92 |
| Tl2–Tl3 | 3.791 | 1 | 0.062 | 1.90 | 1.90 |
| Tl6–Tl8 | 4.036 | 1 | 0.045 | 2.02 | 2.02 |
| Tl6–Zn1 | 3.134 | 1 | 0.110 | 1.66 | 1.47 |
| Tl1–Zn2 | 3.146 | 1 | 0.105 | 1.67 | 1.48 |
| Tl2–Zn1 | 3.193 | 1 | 0.100 | 1.69 | 1.50 |
| Tl6–Zn4 | 3.203 | 1 | 0.095 | 1.70 | 1.51 |
| Tl2–Zn4 | 3.213 | 1 | 0.092 | 1.70 | 1.51 |
| Tl1–Zn3 | 3.234 | 1 | 0.084 | 1.71 | 1.52 |
| Tl6–Zn6 | 3.235 | 1 | 0.093 | 1.71 | 1.52 |
| Tl7–Zn7 | 3.240 | 1 | 0.097 | 1.78 | 1.46 |
| Tl4–Zn4 | 3.330 | 1 | 0.082 | 1.76 | 1.57 |
| Tl5–Zn6 | 3.333 | 1 | 0.076 | 1.80 | 1.53 |
| Tl6–Zn8 | 3.333 | 1 | 0.080 | 1.80 | 1.53 |
| Tl6–Zn5 | 3.421 | 1 | 0.071 | 1.85 | 1.57 |
| Tl2–Zn8 | 3.577 | 1 | 0.055 | 1.90 | 1.68 |
| Tl4–Zn8 | 3.583 | 1 | 0.056 | 1.93 | 1.65 |
| Tl2–Zn5 | 3.597 | 1 | 0.054 | 1.91 | 1.69 |
| Tl8–Zn5 | 3.607 | 1 | 0.053 | 1.95 | 1.66 |
| Tl8–Zn8 | 3.658 | 1 | 0.050 | 1.98 | 1.68 |
| Tl4–Zn5 | 3.679 | 1 | 0.049 | 1.95 | 1.73 |
| Ce10–Tl6 | 3.772 | 1 | 0.049 | 1.85 | 1.92 |

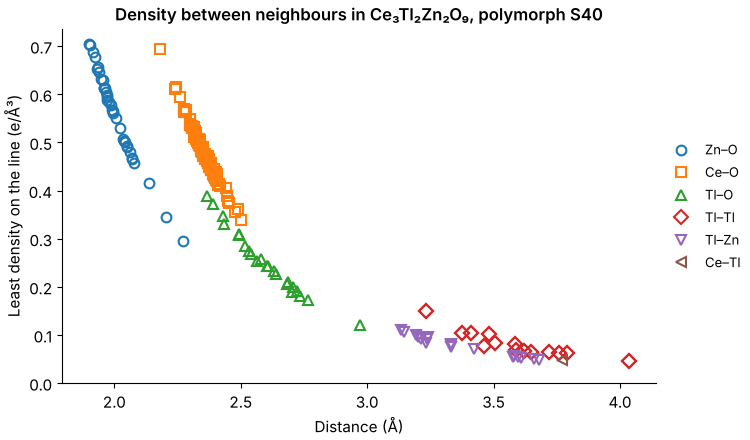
The least electron density on the straight line between each pair of neighbours, against their distance.

This is the density in e/Å³ along the densest contact of each pair of elements, against the share of the way from the first atom to the second.

| Share | Zn–O, 1.90 Å | Ce–O, 2.18 Å | Tl–O, 2.36 Å | Tl–Tl, 3.23 Å | Tl–Zn, 3.13 Å | Ce–Tl, 3.77 Å |
| --- | --- | --- | --- | --- | --- | --- |
| 0.15 | 46.1 | 51.1 | 37.9 | 14.8 | 16.2 | 5.91 |
| 0.20 | 22.7 | 18.5 | 16 | 5.56 | 6.27 | 2.41 |
| 0.25 | 9.79 | 6.46 | 7.88 | 2.09 | 2.38 | 1.1 |
| 0.30 | 4.21 | 3.28 | 3.73 | 0.885 | 0.981 | 0.447 |
| 0.35 | 1.97 | 2.13 | 1.81 | 0.432 | 0.459 | 0.18 |
| 0.40 | 1.08 | 1.45 | 0.942 | 0.244 | 0.243 | 0.0842 |
| 0.45 | 0.763 | 1 | 0.56 | 0.167 | 0.15 | 0.0539 |
| 0.50 | 0.707 | 0.759 | 0.41 | 0.15 | 0.115 | 0.0491 |
| 0.55 | 0.814 | 0.694 | 0.395 | 0.179 | 0.112 | 0.0616 |
| 0.60 | 1.08 | 0.789 | 0.489 | 0.267 | 0.135 | 0.0993 |
| 0.65 | 1.54 | 1.08 | 0.721 | 0.462 | 0.202 | 0.189 |
| 0.70 | 2.27 | 1.64 | 1.18 | 0.912 | 0.369 | 0.408 |
| 0.75 | 3.35 | 2.59 | 1.99 | 2.1 | 0.861 | 1 |
| 0.80 | 4.82 | 4.08 | 3.35 | 5.54 | 2.65 | 2.87 |
| 0.85 | 6.69 | 6.05 | 5.35 | 14.8 | 10.2 | 9.15 |

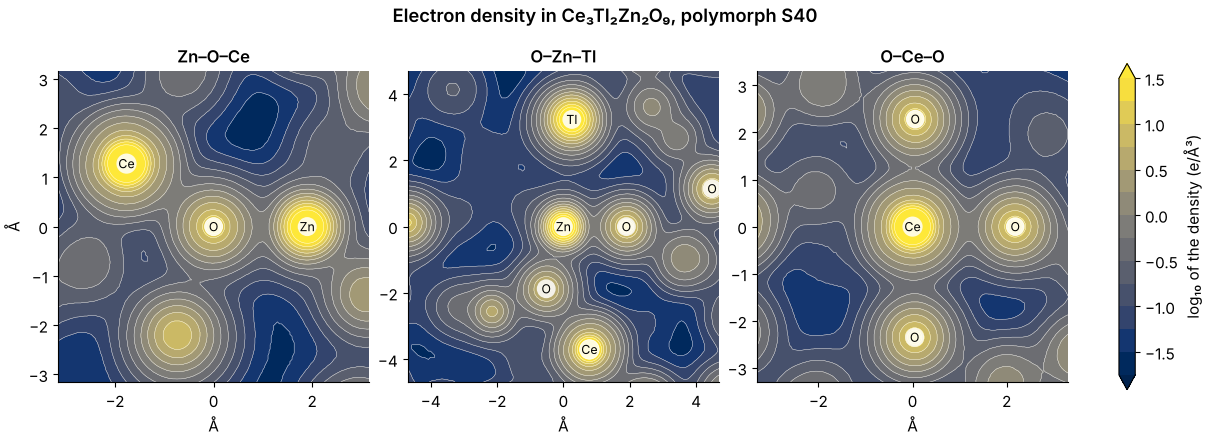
The density of all electrons in planes through Zn–O–Ce, O–Zn–Tl and O–Ce–O, with contours a quarter of a decade apart. Atoms within 0.35 Å of a plane are labelled.

The electron localisation function, ELF, is near 1 where electrons pair, 0.5 in a uniform gas, and near 0 between closed shells. It was found from the smooth valence orbitals on a grid of 48×48×96 points, so it is only qualitative near a nucleus, and means nothing inside the cores. These are its values along the same lines.

| Share | Zn–O | Ce–O | Tl–O | Tl–Tl | Tl–Zn | Ce–Tl |
| --- | --- | --- | --- | --- | --- | --- |
| 0.25 | 0.03 | 0.77 | 0.14 | 0.29 | 0.24 | 0.84 |
| 0.30 | 0.07 | 0.83 | 0.17 | 0.41 | 0.36 | 0.57 |
| 0.35 | 0.13 | 0.81 | 0.26 | 0.38 | 0.34 | 0.17 |
| 0.40 | 0.17 | 0.71 | 0.30 | 0.27 | 0.22 | 0.04 |
| 0.45 | 0.19 | 0.51 | 0.23 | 0.17 | 0.13 | 0.02 |
| 0.50 | 0.26 | 0.33 | 0.15 | 0.16 | 0.08 | 0.02 |
| 0.55 | 0.45 | 0.28 | 0.19 | 0.25 | 0.08 | 0.05 |
| 0.60 | 0.68 | 0.41 | 0.39 | 0.36 | 0.10 | 0.15 |
| 0.65 | 0.81 | 0.64 | 0.65 | 0.43 | 0.11 | 0.29 |
| 0.70 | 0.83 | 0.80 | 0.80 | 0.44 | 0.16 | 0.40 |
| 0.75 | 0.81 | 0.83 | 0.84 | 0.31 | 0.18 | 0.40 |

| Pair | Mean ELF where the density is least |
| --- | --- |
| Zn–O | 0.19 |
| Ce–O | 0.22 |
| Tl–O | 0.12 |
| Tl–Tl | 0.08 |
| Tl–Zn | 0.06 |
| Ce–Tl | 0.02 |

Its maxima above 0.6 that lie over 0.45 Å from every nucleus mark bonding pairs, lone pairs, or the closed outer shell of an anion or a cation. One this close to a heavy atom can lie inside its core. In a void with almost no density the function is unreliable. Those over 0.5 Å beyond the nearest atom's covalent radius aren't listed. This is the highest beside each site.

| Nearest site | ELF | Fractional position | Distance (Å) | Next nearest | Its distance (Å) |
| --- | --- | --- | --- | --- | --- |
| Ce6 | 0.91 | 0.500 0.250 0.323 | 0.74 | O21 | 2.00 |
| Ce9 | 0.91 | 0.875 0.250 0.333 | 0.72 | O24 | 1.83 |
| Ce3 | 0.91 | 0.375 0.750 0.344 | 0.73 | O15 | 1.91 |
| Ce12 | 0.91 | 0.958 0.688 0.292 | 0.78 | O22 | 2.02 |
| Ce4 | 0.91 | 0.917 0.521 0.677 | 0.73 | O30 | 1.97 |
| Ce11 | 0.91 | 0.917 0.167 0.677 | 0.73 | O30 | 1.97 |
| Ce1 | 0.90 | 0.146 0.375 0.552 | 0.74 | O11 | 1.92 |
| Ce5 | 0.90 | 0.292 0.667 0.677 | 0.71 | O12 | 1.98 |
| Ce2 | 0.90 | 0.083 0.958 0.510 | 0.74 | O32 | 1.91 |
| Ce7 | 0.90 | 0.708 0.958 0.510 | 0.74 | O31 | 1.97 |
| Ce10 | 0.90 | 0.292 0.021 0.677 | 0.72 | O12 | 1.98 |
| Ce8 | 0.90 | 0.708 0.312 0.510 | 0.73 | O31 | 1.98 |
| O25 | 0.86 | 0.146 0.542 0.062 | 0.58 | Zn6 | 2.14 |
| O7 | 0.86 | 0.792 0.938 0.062 | 0.62 | Tl8 | 2.05 |
| O3 | 0.85 | 0.292 0.021 0.062 | 0.63 | Tl1 | 2.26 |
| O6 | 0.85 | 0.458 0.021 0.250 | 0.56 | Ce6 | 1.88 |
| O1 | 0.85 | 0.333 0.896 0.750 | 0.58 | Ce10 | 1.82 |
| O4 | 0.85 | 0.292 0.229 0.240 | 0.62 | Ce6 | 2.10 |
| O36 | 0.85 | 0.500 0.562 0.771 | 0.63 | Ce5 | 1.99 |
| O26 | 0.85 | 0.500 0.083 0.760 | 0.61 | Ce10 | 1.90 |
| O20 | 0.85 | 0.833 0.750 0.760 | 0.58 | Ce4 | 1.86 |
| O21 | 0.85 | 0.792 0.188 0.250 | 0.61 | Ce9 | 1.89 |
| O22 | 0.85 | 0.771 0.667 0.271 | 0.55 | Ce12 | 1.86 |
| O14 | 0.85 | 0.979 0.229 0.948 | 0.58 | Tl8 | 2.16 |
| O19 | 0.85 | 0.833 0.396 0.750 | 0.59 | Ce4 | 1.77 |
| O23 | 0.85 | 0.167 0.646 0.281 | 0.60 | Ce12 | 1.89 |
| O2 | 0.85 | 0.333 0.250 0.750 | 0.60 | Ce10 | 1.80 |
| O5 | 0.85 | 0.979 0.021 0.271 | 0.58 | Ce9 | 1.73 |
| O18 | 0.85 | 0.958 0.792 0.938 | 0.62 | Zn4 | 2.13 |
| O24 | 0.85 | 0.938 0.500 0.271 | 0.56 | Ce12 | 1.86 |
| O8 | 0.84 | 0.021 0.583 0.750 | 0.57 | Ce4 | 1.79 |
| O35 | 0.84 | 0.146 0.083 0.740 | 0.55 | Ce10 | 1.77 |
| O15 | 0.84 | 0.417 0.979 0.427 | 0.59 | Ce6 | 1.94 |
| O34 | 0.84 | 0.417 0.333 0.417 | 0.61 | Ce6 | 1.93 |
| O13 | 0.84 | 0.146 0.562 0.573 | 0.58 | Ce1 | 1.85 |
| O28 | 0.84 | 0.604 0.167 0.448 | 0.61 | Ce8 | 2.12 |
| O9 | 0.84 | 0.188 0.083 0.427 | 0.59 | Ce2 | 1.89 |
| O11 | 0.84 | 0.333 0.396 0.615 | 0.60 | Ce5 | 1.97 |
| O30 | 0.84 | 0.875 0.417 0.615 | 0.56 | Ce4 | 1.82 |
| O16 | 0.84 | 0.958 0.958 0.406 | 0.59 | Ce9 | 1.92 |
| O17 | 0.84 | 0.688 0.604 0.615 | 0.58 | Ce4 | 1.78 |
| O33 | 0.84 | 0.896 0.354 0.406 | 0.59 | Ce9 | 1.85 |
| O12 | 0.84 | 0.375 0.792 0.604 | 0.58 | Ce5 | 1.84 |
| O29 | 0.84 | 0.875 0.812 0.625 | 0.58 | Ce4 | 1.83 |
| O27 | 0.84 | 0.729 0.646 0.406 | 0.57 | Ce12 | 1.84 |
| O32 | 0.84 | 0.062 0.104 0.615 | 0.60 | Ce11 | 1.79 |
| O10 | 0.84 | 0.146 0.604 0.406 | 0.61 | Ce12 | 2.03 |
| O31 | 0.84 | 0.667 0.146 0.562 | 0.60 | Ce8 | 1.96 |

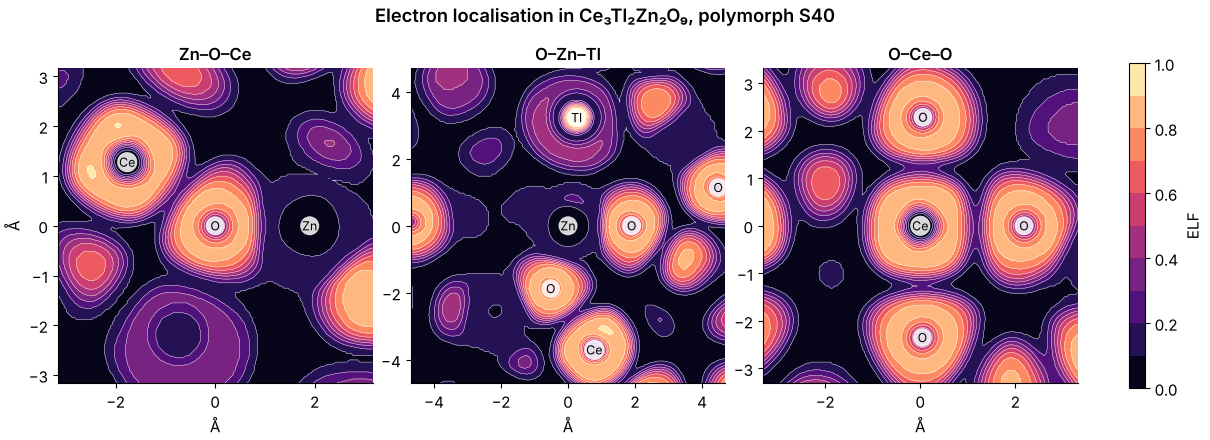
The electron localisation function of the valence electrons in planes through Zn–O–Ce, O–Zn–Tl and O–Ce–O. Atoms within 0.35 Å of a plane are labelled, and values inside their cores mean nothing. Any specks or ragged edges where the density is low are numerical noise.

VASP averages an electron's electrostatic energy in the smooth density over a small sphere round each nucleus. Between atoms of one element, a lower energy tends to bind the core electrons more tightly. It isn't a core level, which also feels exchange and correlation, and the true shape of the atom's own shells inside its sphere. So calculated core levels can split by more or less. These are VASP's values in eV, with the atoms in order of atomic number.

```
 average (electrostatic) potential at core
       1-118.2900       2-118.3637       3-118.3549       4-118.3000       5-118.4025
       6-118.2566       7-118.1274       8-118.2242       9-118.4361      10-118.6399
      11-118.5410      12-118.5394      13-118.4604      14-118.1578      15-118.6436
      16-118.5232      17-118.4538      18-118.2231      19-118.3019      20-118.2305
      21-118.2413      22-118.4782      23-118.4236      24-118.3659      25-118.1582
      26-118.2737      27-118.5501      28-118.5246      29-118.5118      30-118.4135
      31-118.5286      32-118.5881      33-118.6267      34-118.4315      35-118.2983
      36-118.2093      37 -67.1991      38 -67.4509      39 -67.3795      40 -67.1949
      41 -67.8373      42 -67.4226      43 -67.1747      44 -67.8802      45 -88.7540
      46 -88.7119      47 -88.5373      48 -88.4638      49 -88.5298      50 -88.4020
      51 -88.6635      52 -88.6855      53 -88.5311      54 -88.4961      55 -88.4983
      56 -88.6582      57 -53.5293      58 -53.6702      59 -53.6503      60 -53.3357
      61 -53.2826      62 -53.4176      63 -53.0692      64 -53.1726
```

| Site | Energy at the core (eV) | Below the element's mean (eV) | Madelung potential of the Bader charges (V) | Of the nominal charges (V) |
| --- | --- | --- | --- | --- |
| Ce1 | -88.754 | +0.18 | -23.31 | -37.35 |
| Ce2 | -88.712 | +0.13 | -23.32 | -37.37 |
| Ce3 | -88.537 | -0.04 | -23.37 | -38.13 |
| Ce4 | -88.464 | -0.11 | -22.95 | -37.55 |
| Ce5 | -88.530 | -0.05 | -22.90 | -37.41 |
| Ce6 | -88.402 | -0.18 | -23.66 | -38.59 |
| Ce7 | -88.663 | +0.09 | -23.27 | -37.36 |
| Ce8 | -88.686 | +0.11 | -23.31 | -37.39 |
| Ce9 | -88.531 | -0.05 | -23.50 | -38.59 |
| Ce10 | -88.496 | -0.08 | -22.94 | -37.49 |
| Ce11 | -88.498 | -0.08 | -22.97 | -37.55 |
| Ce12 | -88.658 | +0.08 | -23.77 | -38.92 |
| Tl1 | -53.529 | +0.14 | -5.94 | -10.85 |
| Tl2 | -53.670 | +0.28 | -5.39 | -10.03 |
| Tl3 | -53.650 | +0.26 | -5.05 | -9.85 |
| Tl4 | -53.336 | -0.06 | -6.51 | -11.88 |
| Tl5 | -53.283 | -0.11 | -6.77 | -11.74 |
| Tl6 | -53.418 | +0.03 | -6.61 | -11.94 |
| Tl7 | -53.069 | -0.32 | -7.81 | -13.95 |
| Tl8 | -53.173 | -0.22 | -6.46 | -11.87 |
| Zn1 | -67.199 | -0.24 | -17.27 | -28.10 |
| Zn2 | -67.451 | +0.01 | -16.99 | -27.69 |
| Zn3 | -67.379 | -0.06 | -17.09 | -27.82 |
| Zn4 | -67.195 | -0.25 | -17.51 | -28.22 |
| Zn5 | -67.837 | +0.39 | -14.62 | -23.66 |
| Zn6 | -67.423 | -0.02 | -16.94 | -29.43 |
| Zn7 | -67.175 | -0.27 | -17.14 | -28.29 |
| Zn8 | -67.880 | +0.44 | -14.48 | -23.49 |
| O1 | -118.290 | -0.10 | +13.69 | +22.24 |
| O2 | -118.364 | -0.03 | +13.91 | +22.67 |
| O3 | -118.355 | -0.04 | +11.01 | +16.32 |
| O4 | -118.300 | -0.09 | +11.99 | +19.57 |
| O5 | -118.403 | +0.01 | +13.03 | +21.22 |
| O6 | -118.257 | -0.13 | +12.34 | +20.23 |
| O7 | -118.127 | -0.26 | +11.37 | +16.67 |
| O8 | -118.224 | -0.17 | +12.99 | +20.69 |
| O9 | -118.436 | +0.04 | +13.38 | +23.77 |
| O10 | -118.640 | +0.25 | +13.26 | +23.95 |
| O11 | -118.541 | +0.15 | +13.68 | +24.49 |
| O12 | -118.539 | +0.15 | +13.71 | +24.53 |
| O13 | -118.460 | +0.07 | +13.46 | +23.96 |
| O14 | -118.158 | -0.23 | +10.32 | +14.78 |
| O15 | -118.644 | +0.25 | +13.70 | +24.56 |
| O16 | -118.523 | +0.13 | +13.11 | +23.62 |
| O17 | -118.454 | +0.06 | +13.75 | +24.43 |
| O18 | -118.223 | -0.17 | +10.93 | +15.64 |
| O19 | -118.302 | -0.09 | +13.85 | +22.44 |
| O20 | -118.231 | -0.16 | +13.65 | +22.10 |
| O21 | -118.241 | -0.15 | +12.00 | +19.82 |
| O22 | -118.478 | +0.09 | +12.29 | +20.36 |
| O23 | -118.424 | +0.03 | +13.16 | +21.68 |
| O24 | -118.366 | -0.03 | +11.91 | +19.74 |
| O25 | -118.158 | -0.23 | +11.71 | +17.44 |
| O26 | -118.274 | -0.12 | +14.36 | +23.43 |
| O27 | -118.550 | +0.16 | +13.15 | +23.65 |
| O28 | -118.525 | +0.13 | +13.38 | +23.92 |
| O29 | -118.512 | +0.12 | +13.70 | +24.39 |
| O30 | -118.413 | +0.02 | +13.41 | +23.92 |
| O31 | -118.529 | +0.14 | +13.82 | +24.66 |
| O32 | -118.588 | +0.20 | +13.73 | +24.49 |
| O33 | -118.627 | +0.24 | +13.08 | +23.53 |
| O34 | -118.431 | +0.04 | +13.32 | +23.64 |
| O35 | -118.298 | -0.09 | +13.20 | +21.20 |
| O36 | -118.209 | -0.18 | +14.18 | +23.00 |

The Madelung potentials are Ewald sums over point charges at the other nuclei. A higher one binds electrons more tightly, but it leaves out the atom's own charge and the shapes of its neighbours, so it need not follow small shifts. Their energy, E = ½ Σ qV, is -11.18 eV per atom with the Bader charges and -30.58 with the nominal ones.

## Thermal expansion and heat capacity of polymorph S40

The phonons here are calculated in the learned interatomic potential that was used for the structure search.

A harmonic crystal doesn't expand. A real one does because its frequencies change with strain, so that straining it can lower the phonons' free energy at the cost of some elastic energy. Two routes are taken. The first expands to first order about the static structure, which gives every direction. The second finds the least of the free energy over several volumes, which also gives the bulk modulus against temperature, but it keeps the static shape of the cell at each volume. Neither includes the change of frequency that the phonons' own amplitudes bring.

### Polymorph S40

The structure (P1, 64 atoms) was taken from DFT and relaxed again in the learned potential, since phonons need a structure at rest in the forces that are used. Its volume went from 14.832 to 14.661 Å³ per atom, a change of −1.2%, and the furthest that an atom moved within the cell was 0.082 Å. The conventional cell is then a = 7.681, b = 7.710 and c = 16.085 Å, with α = 83.3°, β = 82.7° and γ = 89.9°.

The force constants come from moving each of the 64 atoms of the primitive cell by ±0.02 Å along three axes, in a supercell of 2560 atoms whose shortest repeat is 36.4 Å. On a mesh of 8×8×4 wave vectors, which avoids Γ, the frequencies reach 19.73 THz and average 8.10 THz. As interpolated, the lowest is imaginary, at 0.97i THz, and the 0.29% of the modes that are imaginary or under 0.1 THz are left out of every sum.

The softest interpolated modes were calculated again in supercells that hold their wave vectors, which are given in the conventional cell's reciprocal axes.

| q | Atoms in the supercell | Lowest mode as interpolated (THz) | Calculated directly (THz) |
| --- | --- | --- | --- |
| (−3/10, 3/10, 2/5) | 640 | 0.98i | 0.97i |
| (0, 1/2, 0) | 128 | 0.91i | 0.90i |
| (1/5, −2/5, 2/5) | 320 | 1.00i | 0.97i |

The mesh's modes are spread as follows, per atom of the crystal. Each mode is divided among the elements by their shares of its kinetic energy.

| Frequency (THz) | All | O | Zn | Ce | Tl |
| --- | --- | --- | --- | --- | --- |
| 0.00 to 0.66 | 0.0099 | 0.0014 | 0.0009 | 0.0016 | 0.0060 |
| 0.66 to 1.32 | 0.1565 | 0.0073 | 0.0051 | 0.0071 | 0.1370 |
| 1.32 to 1.97 | 0.1639 | 0.0106 | 0.0085 | 0.0142 | 0.1306 |
| 1.97 to 2.63 | 0.1204 | 0.0134 | 0.0127 | 0.0296 | 0.0646 |
| 2.63 to 3.29 | 0.1471 | 0.0223 | 0.0352 | 0.0772 | 0.0124 |
| 3.29 to 3.95 | 0.1963 | 0.0278 | 0.0491 | 0.1130 | 0.0064 |
| 3.95 to 4.60 | 0.1627 | 0.0343 | 0.0563 | 0.0675 | 0.0046 |
| 4.60 to 5.26 | 0.1353 | 0.0410 | 0.0445 | 0.0463 | 0.0034 |
| 5.26 to 5.92 | 0.1271 | 0.0417 | 0.0308 | 0.0523 | 0.0023 |
| 5.92 to 6.58 | 0.1522 | 0.0585 | 0.0380 | 0.0537 | 0.0020 |
| 6.58 to 7.23 | 0.1331 | 0.0692 | 0.0274 | 0.0354 | 0.0011 |
| 7.23 to 7.89 | 0.1222 | 0.0875 | 0.0147 | 0.0195 | 0.0006 |
| 7.89 to 8.55 | 0.1226 | 0.0954 | 0.0125 | 0.0144 | 0.0004 |
| 8.55 to 9.21 | 0.1073 | 0.0938 | 0.0057 | 0.0075 | 0.0003 |
| 9.21 to 9.86 | 0.0890 | 0.0812 | 0.0033 | 0.0043 | 0.0002 |
| 9.86 to 10.52 | 0.0812 | 0.0760 | 0.0023 | 0.0027 | 0.0001 |
| 10.52 to 11.18 | 0.0741 | 0.0697 | 0.0024 | 0.0019 | 0.0001 |
| 11.18 to 11.84 | 0.0757 | 0.0713 | 0.0030 | 0.0014 | 0.0001 |
| 11.84 to 12.49 | 0.0905 | 0.0866 | 0.0025 | 0.0012 | 0.0001 |
| 12.49 to 13.15 | 0.0994 | 0.0958 | 0.0022 | 0.0013 | 0.0001 |
| 13.15 to 13.81 | 0.1182 | 0.1140 | 0.0029 | 0.0012 | 0.0001 |
| 13.81 to 14.47 | 0.1121 | 0.1087 | 0.0023 | 0.0010 | 0.0000 |
| 14.47 to 15.12 | 0.0386 | 0.0366 | 0.0016 | 0.0003 | 0.0000 |
| 15.12 to 15.78 | 0.0332 | 0.0312 | 0.0015 | 0.0004 | 0.0000 |
| 15.78 to 16.44 | 0.0415 | 0.0390 | 0.0015 | 0.0009 | 0.0000 |
| 16.44 to 17.10 | 0.0835 | 0.0789 | 0.0023 | 0.0023 | 0.0000 |
| 17.10 to 17.76 | 0.0896 | 0.0857 | 0.0019 | 0.0020 | 0.0000 |
| 17.76 to 18.41 | 0.0537 | 0.0515 | 0.0014 | 0.0009 | 0.0000 |
| 18.41 to 19.07 | 0.0234 | 0.0225 | 0.0007 | 0.0002 | 0.0000 |
| 19.07 to 19.73 | 0.0312 | 0.0302 | 0.0007 | 0.0003 | 0.0000 |

#### Heat capacity and entropy

With x = hν/kT, a mode adds k·x²eˣ/(eˣ − 1)² to the heat capacity, k[x/(eˣ − 1) − ln(1 − e⁻ˣ)] to the entropy, and hν/2 + kT ln(1 − e⁻ˣ) to the free energy. These are averaged over the mesh, and given per atom. The mean square frequency is 91.89 THz², which corresponds to a Debye temperature of (h/k)·√(5⟨ν²⟩/3) = 594 K.

| T (K) | Free energy (meV) | Energy (meV) | Entropy (k) | Cv (k) | Cv (J/(g K)) |
| --- | --- | --- | --- | --- | --- |
| 0 | 50.28 | 50.28 | 0.0000 | 0.0000 | 0.0000 |
| 30 | 50.12 | 50.61 | 0.1869 | 0.3369 | 0.0406 |
| 40 | 49.91 | 50.96 | 0.3054 | 0.4943 | 0.0596 |
| 50 | 49.59 | 51.46 | 0.4324 | 0.6493 | 0.0782 |
| 75 | 48.31 | 53.25 | 0.7651 | 1.0081 | 0.1215 |
| 100 | 46.30 | 55.77 | 1.0988 | 1.3190 | 0.1590 |
| 125 | 43.58 | 58.90 | 1.4224 | 1.5841 | 0.1909 |
| 150 | 40.18 | 62.56 | 1.7315 | 1.8068 | 0.2177 |
| 200 | 31.47 | 71.12 | 2.3005 | 2.1428 | 0.2582 |
| 250 | 20.45 | 80.87 | 2.8045 | 2.3683 | 0.2854 |
| 300 | 7.38 | 91.42 | 3.2507 | 2.5208 | 0.3038 |
| 350 | −7.49 | 102.52 | 3.6477 | 2.6263 | 0.3165 |
| 400 | −23.99 | 114.01 | 4.0035 | 2.7013 | 0.3255 |
| 450 | −41.94 | 125.77 | 4.3250 | 2.7561 | 0.3321 |
| 500 | −61.22 | 137.74 | 4.6176 | 2.7971 | 0.3371 |
| 600 | −103.29 | 162.10 | 5.1330 | 2.8529 | 0.3438 |
| 700 | −149.48 | 186.85 | 5.5756 | 2.8880 | 0.3480 |
| 800 | −199.23 | 211.84 | 5.9628 | 2.9113 | 0.3509 |
| 900 | −252.12 | 237.01 | 6.3067 | 2.9277 | 0.3528 |
| 1000 | −307.82 | 262.29 | 6.6158 | 2.9395 | 0.3542 |

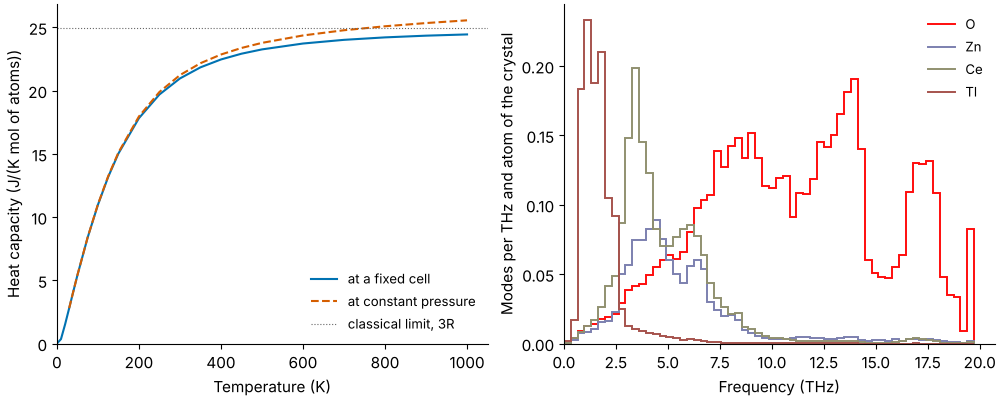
The lattice's heat capacity in S40 (left), and the density of the phonons from which it comes, divided among the elements by their shares of each mode's kinetic energy (right).

#### Stiffness

The cell was strained by ±0.6% in each of the six Voigt directions, with shears as engineering strains, and its atoms were relaxed each time. x, y and z are the Cartesian axes in which the conventional cell's unit vectors are a = (1.000, 0.001, 0.000), b = (0.002, 1.000, −0.001), c = (0.127, 0.118, 0.985). Stresses are in GPa, and positive in tension.

| Strain | xx | yy | zz | yz | xz | xy | Energy (meV/atom) | Largest shift (Å) |
| --- | --- | --- | --- | --- | --- | --- | --- | --- |
| +xx | 1.023 | 0.704 | 0.226 | 0.000 | 0.025 | 0.006 | 0.285 | 0.080 |
| −xx | −1.080 | −0.722 | −0.251 | −0.004 | −0.018 | −0.010 | 0.296 | 0.075 |
| +yy | 0.704 | 1.124 | 0.257 | 0.008 | 0.004 | −0.008 | 0.312 | 0.026 |
| −yy | −0.722 | −1.177 | −0.275 | −0.005 | −0.001 | 0.007 | 0.321 | 0.020 |
| +zz | 0.231 | 0.253 | 0.767 | 0.016 | 0.023 | −0.019 | 0.215 | 0.036 |
| −zz | −0.252 | −0.277 | −0.819 | −0.017 | −0.024 | 0.016 | 0.225 | 0.035 |
| +yz | 0.000 | 0.004 | 0.014 | 0.169 | −0.015 | −0.006 | 0.048 | 0.027 |
| −yz | −0.004 | −0.009 | −0.018 | −0.168 | 0.017 | 0.004 | 0.048 | 0.025 |
| +xz | 0.019 | 0.000 | 0.021 | −0.014 | 0.143 | 0.000 | 0.041 | 0.023 |
| −xz | −0.019 | −0.006 | −0.025 | 0.016 | −0.140 | −0.002 | 0.040 | 0.024 |
| +xy | 0.007 | −0.010 | −0.020 | −0.005 | 0.002 | 0.509 | 0.140 | 0.024 |
| −xy | −0.007 | 0.006 | 0.016 | 0.006 | 0.000 | −0.512 | 0.141 | 0.018 |

Each column of the stiffness is the difference between two such stresses over 0.012. So C₁₁ = (1.023 − (−1.080))/0.012 = 175.3 GPa. Making the matrix symmetric and giving it the relaxed structure's symmetry changes no entry by more than 0.3 GPa.

| C (GPa) | xx | yy | zz | yz | xz | xy |
| --- | --- | --- | --- | --- | --- | --- |
| xx | 175.3 | 118.8 | 40.0 | 0.3 | 3.4 | 1.2 |
| yy | 118.8 | 191.7 | 44.2 | 1.1 | 0.5 | −1.3 |
| zz | 40.0 | 44.2 | 132.2 | 2.7 | 3.9 | −2.9 |
| yz | 0.3 | 1.1 | 2.7 | 28.1 | −2.6 | −0.9 |
| xz | 3.4 | 0.5 | 3.9 | −2.6 | 23.6 | 0.2 |
| xy | 1.2 | −1.3 | −2.9 | −0.9 | 0.2 | 85.1 |

Its least eigenvalue is 22.2 GPa, so it resists every strain. Its inverse is the compliance S, and one over the sum of S's upper left nine entries is the static bulk modulus under even pressure, 90.6 GPa.

#### Grüneisen parameters

The force constants were calculated again in each of the twelve strained cells. A mode with eigenvector e and angular frequency ω then has γᵢ = −⟨e|∂D/∂εᵢ|e⟩/(2ω²) = −∂ln ω/∂εᵢ, where D is the dynamical matrix, and its volume parameter is the mean of γ along x, y and z. The optical modes at Γ are these. Modes within 0.005 THz share their mean. No separate long-range electric term is added to the phonons, so the splitting of longitudinal from transverse optical modes is missing at Γ and rough near it.

| Mode | THz | Mostly | γ xx | γ yy | γ zz | γ volume |
| --- | --- | --- | --- | --- | --- | --- |
| 4 | 0.78 | Tl 89% | 8.01 | 9.88 | 2.81 | 6.90 |
| 5 | 0.81 | Tl 89% | 3.92 | 7.38 | 16.78 | 9.36 |
| 6 | 0.88 | Tl 87% | 0.68 | 3.39 | 1.37 | 1.81 |
| 7 | 0.95 | Tl 83% | 2.17 | 3.69 | 0.56 | 2.14 |
| 8 | 1.01 | Tl 72% | 1.70 | 1.40 | 1.19 | 1.43 |
| 9 | 1.04 | Tl 87% | 2.28 | 1.57 | 2.51 | 2.12 |
| 10 | 1.10 | Tl 83% | 2.23 | 2.10 | 1.32 | 1.88 |
| 11 | 1.20 | Tl 84% | −0.27 | 0.35 | 2.19 | 0.76 |
| 12 | 1.24 | Tl 80% | 0.31 | 1.98 | 2.46 | 1.59 |
| 13 | 1.31 | Tl 89% | 4.30 | 2.60 | 4.23 | 3.71 |
| 14 | 1.43 | Tl 78% | 0.45 | 0.73 | 1.36 | 0.85 |
| 15 | 1.46 | Tl 88% | 0.99 | 3.25 | 2.70 | 2.32 |
| 16 | 1.52 | Tl 79% | −0.95 | 0.98 | −0.70 | −0.22 |
| 17 | 1.62 | Tl 76% | 1.45 | 0.52 | 1.70 | 1.22 |
| 18 | 1.63 | Tl 78% | 2.09 | 1.18 | 2.26 | 1.84 |
| 19 | 1.69 | Tl 79% | 0.81 | 1.03 | −0.64 | 0.40 |
| 20 | 1.82 | Tl 67% | 1.34 | 1.21 | 1.19 | 1.25 |
| 21 | 1.89 | Tl 80% | 0.82 | 2.80 | 2.33 | 1.98 |
| 22 | 1.92 | Tl 61% | 1.13 | 2.08 | 1.13 | 1.45 |
| 23 | 1.95 | Tl 89% | 0.91 | 2.15 | 3.63 | 2.23 |
| 24 | 1.99 | Tl 70% | 1.55 | 1.20 | 1.94 | 1.56 |
| 25 | 2.02 | Tl 64% | 1.19 | 0.11 | 1.83 | 1.04 |
| 26 | 2.15 | Tl 71% | −0.01 | 0.80 | 1.32 | 0.70 |
| 27 | 2.22 | Tl 58% | 2.82 | −0.70 | 0.32 | 0.81 |
| 28 | 2.33 | Tl 64% | 2.87 | 2.14 | 1.13 | 2.05 |
| 29 | 2.45 | Tl 58% | 6.05 | −0.19 | 1.74 | 2.53 |
| 30 | 2.59 | Tl 50% | 1.69 | 3.25 | 1.87 | 2.27 |
| 31 | 2.66 | Tl 49% | 2.06 | 2.25 | 0.33 | 1.54 |
| 32 | 2.76 | O 51% | 1.70 | 0.32 | 3.41 | 1.81 |
| 33 | 2.85 | Ce 44% | 3.52 | 1.22 | 1.53 | 2.09 |
| 34 | 2.90 | Ce 46% | 2.13 | 1.80 | 1.40 | 1.78 |
| 35 | 2.95 | Ce 54% | 1.73 | 1.55 | 0.77 | 1.35 |
| 36 | 3.00 | Ce 38% | 2.49 | 0.69 | 1.64 | 1.60 |
| 37 | 3.05 | Ce 60% | 1.93 | 0.48 | 1.18 | 1.20 |
| 38 | 3.18 | Ce 81% | 1.15 | 0.94 | 0.98 | 1.02 |
| 39 | 3.21 | Ce 53% | 1.94 | 1.14 | 0.69 | 1.26 |
| 40 | 3.23 | Ce 88% | 1.37 | 1.61 | 1.06 | 1.35 |
| 41 | 3.27 | Ce 73% | 1.54 | 2.67 | 1.23 | 1.81 |
| 42 | 3.34 | Ce 76% | 1.53 | 1.85 | 1.11 | 1.50 |
| 43 | 3.38 | Ce 65% | 3.39 | 2.17 | 1.23 | 2.26 |
| 44 | 3.43 | Ce 72% | 1.19 | 2.22 | 1.05 | 1.48 |
| 45 | 3.47 | Zn 41% | −0.10 | 1.16 | −0.51 | 0.18 |
| 46 | 3.52 | Ce 96% | 1.10 | 0.78 | 0.77 | 0.89 |
| 47 | 3.56 | Ce 55% | 1.68 | 1.29 | 1.01 | 1.33 |
| 48 | 3.60 | Ce 42% | 1.55 | 0.96 | 0.37 | 0.96 |
| 49 | 3.67 | Ce 38% | 2.76 | 2.37 | 1.65 | 2.26 |
| 50 | 3.73 | Ce 38% | 2.73 | 1.42 | 1.06 | 1.74 |
| 51 | 3.81 | Zn 57% | 0.62 | 0.34 | −0.27 | 0.23 |
| 52 | 3.83 | Zn 40% | 0.83 | 1.04 | 0.03 | 0.64 |
| 53 | 3.90 | Ce 72% | 1.87 | 2.87 | 0.76 | 1.84 |
| 54 | 3.92 | Ce 72% | 1.61 | 2.23 | 0.83 | 1.56 |
| 55 | 3.99 | Ce 60% | 1.43 | 1.60 | 1.32 | 1.45 |
| 56 | 4.01 | Ce 68% | 1.96 | 2.00 | 0.58 | 1.52 |
| 57 | 4.04 | Ce 58% | 2.02 | 1.82 | 0.54 | 1.46 |
| 58 | 4.10 | Ce 71% | 2.10 | 1.90 | 0.72 | 1.57 |
| 59 | 4.13 | Ce 51% | 1.22 | 1.29 | 0.82 | 1.11 |
| 60 | 4.15 | Zn 49% | 1.41 | 1.29 | 1.03 | 1.24 |
| 61 | 4.21 | Zn 47% | 1.38 | 1.30 | 0.82 | 1.17 |
| 62 | 4.32 | Zn 36% | 2.76 | 1.60 | 1.02 | 1.79 |
| 63 | 4.40 | Zn 46% | 0.62 | 0.73 | −0.69 | 0.22 |
| 64 | 4.47 | Zn 37% | 1.49 | 1.63 | 0.36 | 1.16 |
| 65 | 4.53 | O 46% | 3.76 | 3.43 | 1.23 | 2.81 |
| 66 | 4.56 | Zn 71% | 0.76 | 0.88 | 0.29 | 0.64 |
| 67 | 4.60 | Zn 43% | 2.03 | 2.06 | 0.54 | 1.54 |
| 68 | 4.64 | Zn 50% | 0.43 | 1.45 | 0.26 | 0.71 |
| 69 | 4.74 | Zn 47% | 1.67 | 1.07 | 1.02 | 1.25 |
| 70 | 4.93 | Ce 34% | 2.75 | 1.66 | 1.16 | 1.86 |
| 71 | 4.97 | Zn 47% | 0.97 | 1.27 | 1.53 | 1.26 |
| 72 | 5.21 | O 36% | 0.97 | 1.43 | 0.08 | 0.83 |
| 73 | 5.28 | O 47% | 2.46 | 2.37 | 0.73 | 1.86 |
| 74 | 5.48 | O 44% | 2.39 | 2.10 | 0.67 | 1.72 |
| 75 | 5.54 | O 37% | 2.15 | 1.99 | 1.03 | 1.72 |
| 76 | 5.61 | O 45% | 2.03 | 2.20 | 0.82 | 1.69 |
| 77 | 5.69 | O 45% | 2.41 | 2.66 | 1.14 | 2.07 |
| 78 | 5.79 | Ce 54% | 2.28 | 0.95 | 1.07 | 1.43 |
| 79 | 5.89 | O 37% | 2.47 | 2.80 | 1.36 | 2.21 |
| 80 | 5.99 | Ce 52% | 1.42 | 1.07 | 0.32 | 0.93 |
| 81 | 6.06 | Ce 39% | 1.24 | 2.10 | 0.67 | 1.34 |
| 82 | 6.13 | O 70% | 1.53 | 1.67 | 1.21 | 1.47 |
| 83 | 6.18 | O 50% | 1.84 | 2.56 | 0.78 | 1.72 |
| 84 | 6.26 | Ce 55% | 2.21 | 1.80 | 0.83 | 1.61 |
| 85 | 6.36 | O 47% | 1.36 | 1.93 | 0.60 | 1.29 |
| 86 | 6.38 | Ce 37% | 0.93 | 1.27 | 0.55 | 0.91 |
| 87 | 6.47 | O 44% | 0.68 | 0.99 | 0.20 | 0.62 |
| 88 | 6.52 | O 37% | 1.70 | 0.93 | 0.84 | 1.16 |
| 89 | 6.57 | O 49% | 2.38 | 1.66 | 1.17 | 1.74 |
| 90 | 6.70 | O 50% | 1.37 | 1.72 | 1.08 | 1.39 |
| 91 | 6.71 | O 39% | 2.69 | 0.98 | 0.77 | 1.48 |
| 92 | 6.84 | O 42% | 1.14 | 2.26 | 0.99 | 1.46 |
| 93 | 6.90 | O 47% | 1.99 | 2.22 | 1.02 | 1.74 |
| 94 | 6.98 | O 57% | 2.39 | 2.18 | 1.07 | 1.88 |
| 95 | 7.05 | O 41% | 2.52 | 1.46 | 1.32 | 1.77 |
| 96 | 7.12 | O 74% | 1.41 | 1.83 | 1.22 | 1.49 |
| 97 | 7.19 | O 79% | 1.18 | 1.55 | 0.71 | 1.15 |
| 98 | 7.21 | O 81% | 1.78 | 4.13 | 1.21 | 2.37 |
| 99 | 7.36 | O 75% | 2.31 | 1.50 | 1.05 | 1.62 |
| 100 | 7.43 | O 79% | 1.42 | 1.38 | 0.82 | 1.21 |
| 101 | 7.45 | O 61% | 1.50 | 1.55 | 0.63 | 1.23 |
| 102 | 7.57 | O 65% | 1.00 | 1.05 | 0.95 | 1.00 |
| 103 | 7.63 | Ce 52% | 0.71 | 1.54 | 0.54 | 0.93 |
| 104 | 7.67 | O 63% | 1.38 | 2.33 | 0.67 | 1.46 |
| 105 | 7.81 | O 75% | 1.67 | 1.28 | 0.93 | 1.29 |
| 106 | 7.99 | O 70% | 1.15 | 0.85 | 0.14 | 0.71 |
| 107 | 8.07 | O 83% | 2.94 | 1.79 | 0.67 | 1.80 |
| 108 | 8.09 | O 78% | 1.16 | 2.02 | 0.62 | 1.27 |
| 109 | 8.15 | O 86% | 1.22 | 1.22 | 0.42 | 0.95 |
| 110 | 8.23 | O 81% | 1.29 | 0.93 | 0.45 | 0.89 |
| 111 | 8.33 | O 53% | 0.80 | 1.44 | 0.57 | 0.94 |
| 112 | 8.37 | Ce 52% | 1.00 | 1.34 | −0.08 | 0.75 |
| 113 | 8.47 | O 63% | 1.34 | 1.61 | 0.99 | 1.31 |
| 114 | 8.59 | O 70% | 1.49 | 1.24 | 0.97 | 1.23 |
| 115 | 8.76 | O 78% | 1.97 | 1.09 | 1.13 | 1.40 |
| 116 | 8.79 | O 87% | −0.22 | 0.64 | 0.44 | 0.29 |
| 117 | 9.16 | O 87% | 0.97 | 1.40 | 0.94 | 1.10 |
| 118 | 9.26 | O 88% | 0.46 | 1.07 | 0.72 | 0.75 |
| 119 | 9.26 | O 90% | 0.07 | 0.52 | −0.27 | 0.11 |
| 120 | 9.36 | O 86% | 1.45 | 3.09 | 0.42 | 1.65 |
| 121 | 9.45 | O 92% | 0.85 | 1.30 | 0.68 | 0.94 |
| 122 | 9.85 | O 94% | 0.78 | 0.92 | 0.99 | 0.90 |
| 123 | 9.95 | O 94% | 0.94 | 1.21 | 0.81 | 0.98 |
| 124 | 10.18 | O 93% | 0.35 | 1.17 | 0.75 | 0.76 |
| 125 | 10.32 | O 96% | 1.67 | 1.58 | 0.82 | 1.36 |
| 126 | 10.38 | O 83% | 1.01 | 1.23 | 0.51 | 0.92 |
| 127 | 10.50 | O 95% | 1.33 | 1.62 | 0.75 | 1.23 |
| 128 | 10.51 | O 96% | 1.33 | 1.62 | 0.75 | 1.23 |
| 129 | 10.57 | O 98% | 1.77 | 2.45 | 0.56 | 1.59 |
| 130 | 10.64 | O 96% | 1.60 | 2.04 | 0.49 | 1.38 |
| 131 | 10.71 | O 97% | 1.60 | 1.69 | 0.59 | 1.29 |
| 132 | 10.76 | O 96% | 1.16 | 1.47 | 0.74 | 1.12 |
| 133 | 10.93 | O 96% | 1.80 | 1.83 | 0.32 | 1.32 |
| 134 | 10.98 | O 97% | 1.66 | 1.84 | 0.48 | 1.33 |
| 135 | 11.01 | O 94% | 1.46 | 1.72 | 0.36 | 1.18 |
| 136 | 11.19 | O 96% | 1.80 | 1.57 | 0.39 | 1.25 |
| 137 | 11.21 | O 97% | 1.96 | 1.73 | 0.37 | 1.35 |
| 138 | 11.24 | O 98% | 2.56 | 2.13 | 0.24 | 1.65 |
| 139 | 11.32 | O 95% | 1.30 | 1.51 | 0.45 | 1.09 |
| 140 | 11.51 | O 91% | 1.09 | 1.22 | 0.34 | 0.88 |
| 141 | 11.58 | O 95% | 1.46 | 1.37 | 0.42 | 1.08 |
| 142 | 11.72 | O 95% | 1.46 | 1.51 | 0.38 | 1.12 |
| 143 | 11.80 | O 95% | 1.04 | 1.30 | 0.82 | 1.05 |
| 144 | 11.93 | O 97% | 1.41 | 1.49 | 0.54 | 1.15 |
| 145 | 12.03 | O 91% | 0.51 | 0.99 | 1.13 | 0.88 |
| 146 | 12.09 | O 97% | 0.03 | 0.46 | 0.69 | 0.39 |
| 147 | 12.28 | O 96% | 0.69 | 0.49 | 0.74 | 0.64 |
| 148 | 12.42 | O 92% | 0.56 | 0.59 | 1.12 | 0.76 |
| 149 | 12.55 | O 95% | 0.96 | 0.83 | 1.04 | 0.94 |
| 150 | 12.76 | O 96% | 0.63 | 0.41 | 0.83 | 0.63 |
| 151 | 12.96 | O 97% | 0.56 | 0.38 | 0.98 | 0.64 |
| 152 | 13.14 | O 96% | 1.08 | 1.02 | 1.07 | 1.06 |
| 153 | 13.33 | O 98% | 1.20 | 1.42 | 0.79 | 1.13 |
| 154 | 13.38 | O 95% | 1.20 | 1.36 | 1.58 | 1.38 |
| 155 | 13.40 | O 95% | 1.24 | 1.26 | 1.74 | 1.42 |
| 156 | 13.54 | O 95% | 0.99 | 1.08 | 0.82 | 0.96 |
| 157 | 13.61 | O 97% | 0.81 | 0.86 | 1.01 | 0.89 |
| 158 | 13.72 | O 98% | 1.10 | 1.13 | 0.59 | 0.94 |
| 159 | 13.83 | O 98% | 1.57 | 1.48 | 0.45 | 1.17 |
| 160 | 13.88 | O 97% | 1.02 | 1.07 | 0.75 | 0.95 |
| 161 | 13.92 | O 98% | 1.11 | 1.11 | 0.53 | 0.92 |
| 162 | 13.98 | O 99% | 0.78 | 1.06 | 0.56 | 0.80 |
| 163 | 14.08 | O 97% | 0.45 | 0.48 | 0.85 | 0.60 |
| 164 | 14.10 | O 98% | 1.00 | 0.91 | 0.69 | 0.87 |
| 165 | 14.22 | O 98% | 0.82 | 0.75 | 0.68 | 0.75 |
| 166 | 14.24 | O 96% | 0.71 | 0.86 | 0.90 | 0.82 |
| 167 | 14.94 | O 95% | 1.59 | 3.04 | 0.64 | 1.76 |
| 168 | 14.98 | O 93% | 1.17 | 1.02 | 1.06 | 1.08 |
| 169 | 15.14 | O 94% | 1.47 | 0.38 | 1.86 | 1.24 |
| 170 | 15.16 | O 91% | 0.48 | 0.48 | 0.86 | 0.61 |
| 171 | 15.27 | O 93% | 1.91 | 0.46 | 1.44 | 1.27 |
| 172 | 15.60 | O 95% | 1.27 | 1.32 | 0.90 | 1.16 |
| 173 | 15.74 | O 95% | 1.98 | 0.30 | 0.85 | 1.04 |
| 174 | 15.96 | O 94% | 0.92 | 0.83 | 0.77 | 0.84 |
| 175 | 16.31 | O 97% | 1.21 | 0.69 | 0.66 | 0.85 |
| 176 | 16.33 | O 96% | 0.84 | 1.02 | 0.59 | 0.82 |
| 177 | 16.49 | O 96% | 0.67 | 1.48 | 0.81 | 0.99 |
| 178 | 16.55 | O 96% | 1.19 | 0.82 | 0.92 | 0.98 |
| 179 | 16.77 | O 96% | 1.07 | 0.72 | 1.14 | 0.98 |
| 180 | 16.93 | O 93% | 0.78 | 1.01 | 0.81 | 0.86 |
| 181 | 17.01 | O 95% | 1.20 | 0.70 | 0.90 | 0.93 |
| 182 | 17.11 | O 96% | 1.02 | 0.92 | 0.73 | 0.89 |
| 183 | 17.20 | O 97% | 0.88 | 0.82 | 0.54 | 0.75 |
| 184 | 17.61 | O 93% | 0.77 | 0.76 | 2.01 | 1.18 |
| 185 | 17.70 | O 99% | 1.15 | 1.15 | 0.27 | 0.86 |
| 186 | 17.89 | O 93% | 0.60 | 3.05 | −0.24 | 1.14 |
| 187 | 17.98 | O 96% | 0.38 | 0.78 | 0.30 | 0.49 |
| 188 | 18.02 | O 98% | 1.04 | 1.51 | 0.26 | 0.93 |
| 189 | 18.12 | O 98% | 0.47 | 0.64 | 0.43 | 0.51 |
| 190 | 18.79 | O 98% | 0.78 | 1.05 | 0.55 | 0.79 |
| 191 | 19.38 | O 96% | −0.04 | 0.73 | 0.55 | 0.41 |
| 192 | 19.73 | O 99% | 0.94 | 1.84 | 0.12 | 0.97 |

Over the whole mesh, with the branches numbered by frequency at each wave vector:

| Branch | Range (THz) | Mean γ | Its standard deviation | Heat capacity at 300 K (k) | Mostly |
| --- | --- | --- | --- | --- | --- |
| 1 | 0.97i to 0.69 | −3.17 | 11.93 | 0.437 | Tl 42% |
| 2 | 0.29 to 0.77 | 4.25 | 2.35 | 0.999 | Tl 83% |
| 3 | 0.56 to 0.91 | 3.95 | 1.96 | 0.999 | Tl 86% |
| 4 | 0.75 to 0.93 | 2.97 | 1.67 | 0.998 | Tl 89% |
| 5 | 0.80 to 1.00 | 3.42 | 1.73 | 0.998 | Tl 90% |
| 6 | 0.86 to 1.07 | 2.45 | 1.55 | 0.998 | Tl 88% |
| 7 | 0.91 to 1.11 | 1.88 | 1.20 | 0.998 | Tl 87% |
| 8 | 1.02 to 1.17 | 1.70 | 0.90 | 0.997 | Tl 88% |
| 9 | 1.05 to 1.21 | 2.09 | 0.84 | 0.997 | Tl 87% |
| 10 | 1.12 to 1.26 | 1.58 | 0.74 | 0.997 | Tl 85% |
| 11 | 1.20 to 1.31 | 2.16 | 0.73 | 0.997 | Tl 87% |
| 12 | 1.24 to 1.36 | 2.38 | 0.95 | 0.996 | Tl 86% |
| 13 | 1.31 to 1.48 | 1.92 | 0.96 | 0.996 | Tl 81% |
| 14 | 1.42 to 1.57 | 1.62 | 0.75 | 0.995 | Tl 82% |
| 15 | 1.46 to 1.63 | 1.37 | 0.68 | 0.995 | Tl 79% |
| 16 | 1.51 to 1.68 | 1.31 | 0.44 | 0.994 | Tl 80% |
| 17 | 1.59 to 1.73 | 1.35 | 0.39 | 0.994 | Tl 80% |
| 18 | 1.64 to 1.80 | 1.46 | 0.48 | 0.994 | Tl 77% |
| 19 | 1.71 to 1.84 | 1.45 | 0.54 | 0.993 | Tl 80% |
| 20 | 1.80 to 1.93 | 1.55 | 0.45 | 0.993 | Tl 78% |
| 21 | 1.85 to 2.00 | 1.44 | 0.54 | 0.992 | Tl 75% |
| 22 | 1.90 to 2.07 | 1.25 | 0.41 | 0.992 | Tl 73% |
| 23 | 1.94 to 2.16 | 1.24 | 0.41 | 0.991 | Tl 68% |
| 24 | 1.99 to 2.26 | 1.37 | 0.36 | 0.990 | Tl 55% |
| 25 | 2.03 to 2.32 | 1.47 | 0.30 | 0.990 | Tl 50% |
| 26 | 2.14 to 2.38 | 1.48 | 0.37 | 0.989 | Tl 61% |
| 27 | 2.20 to 2.47 | 1.58 | 0.40 | 0.988 | Tl 55% |
| 28 | 2.30 to 2.53 | 1.62 | 0.29 | 0.987 | Tl 51% |
| 29 | 2.40 to 2.62 | 1.69 | 0.48 | 0.986 | Tl 41% |
| 30 | 2.56 to 2.76 | 1.64 | 0.65 | 0.985 | Ce 41% |
| 31 | 2.63 to 2.85 | 2.15 | 1.05 | 0.984 | Ce 42% |
| 32 | 2.69 to 2.93 | 2.13 | 1.02 | 0.983 | Ce 46% |
| 33 | 2.74 to 2.98 | 2.28 | 0.96 | 0.982 | Ce 48% |
| 34 | 2.84 to 3.05 | 1.71 | 0.89 | 0.982 | Ce 51% |
| 35 | 2.92 to 3.12 | 1.34 | 0.50 | 0.981 | Ce 55% |
| 36 | 2.98 to 3.18 | 1.39 | 0.38 | 0.980 | Ce 56% |
| 37 | 3.05 to 3.24 | 1.23 | 0.27 | 0.979 | Ce 59% |
| 38 | 3.15 to 3.30 | 1.27 | 0.31 | 0.978 | Ce 61% |
| 39 | 3.21 to 3.35 | 1.30 | 0.29 | 0.977 | Ce 59% |
| 40 | 3.25 to 3.38 | 1.29 | 0.32 | 0.977 | Ce 64% |
| 41 | 3.28 to 3.42 | 1.37 | 0.33 | 0.976 | Ce 63% |
| 42 | 3.34 to 3.48 | 1.31 | 0.23 | 0.975 | Ce 63% |
| 43 | 3.39 to 3.53 | 1.37 | 0.27 | 0.975 | Ce 61% |
| 44 | 3.44 to 3.59 | 1.29 | 0.22 | 0.974 | Ce 60% |
| 45 | 3.47 to 3.63 | 1.21 | 0.24 | 0.973 | Ce 57% |
| 46 | 3.53 to 3.69 | 1.25 | 0.20 | 0.973 | Ce 58% |
| 47 | 3.57 to 3.74 | 1.27 | 0.20 | 0.972 | Ce 55% |
| 48 | 3.61 to 3.84 | 1.24 | 0.20 | 0.971 | Ce 55% |
| 49 | 3.67 to 3.92 | 1.27 | 0.24 | 0.970 | Ce 51% |
| 50 | 3.73 to 4.01 | 1.33 | 0.36 | 0.969 | Ce 55% |
| 51 | 3.76 to 4.10 | 1.14 | 0.30 | 0.968 | Ce 52% |
| 52 | 3.82 to 4.16 | 1.11 | 0.28 | 0.967 | Ce 49% |
| 53 | 3.86 to 4.21 | 1.24 | 0.28 | 0.966 | Ce 50% |
| 54 | 3.91 to 4.27 | 1.24 | 0.28 | 0.965 | Ce 49% |
| 55 | 3.95 to 4.31 | 1.17 | 0.19 | 0.964 | Ce 45% |
| 56 | 4.00 to 4.35 | 1.22 | 0.31 | 0.963 | Ce 44% |
| 57 | 4.03 to 4.40 | 1.20 | 0.29 | 0.962 | Ce 43% |
| 58 | 4.05 to 4.47 | 1.22 | 0.34 | 0.961 | Ce 42% |
| 59 | 4.13 to 4.56 | 1.30 | 0.46 | 0.960 | Ce 39% |
| 60 | 4.19 to 4.64 | 1.11 | 0.36 | 0.959 | Zn 37% |
| 61 | 4.23 to 4.74 | 1.14 | 0.27 | 0.957 | Zn 38% |
| 62 | 4.37 to 4.80 | 1.11 | 0.32 | 0.956 | Zn 38% |
| 63 | 4.42 to 4.87 | 1.08 | 0.35 | 0.955 | Zn 38% |
| 64 | 4.48 to 4.92 | 1.05 | 0.36 | 0.954 | Zn 38% |
| 65 | 4.55 to 5.03 | 1.04 | 0.40 | 0.952 | Zn 38% |
| 66 | 4.57 to 5.12 | 1.01 | 0.32 | 0.951 | Zn 35% |
| 67 | 4.60 to 5.19 | 1.04 | 0.50 | 0.950 | Ce 34% |
| 68 | 4.68 to 5.24 | 1.24 | 0.52 | 0.948 | Ce 37% |
| 69 | 4.74 to 5.37 | 1.17 | 0.44 | 0.947 | Ce 36% |
| 70 | 4.93 to 5.48 | 1.15 | 0.43 | 0.945 | Ce 38% |
| 71 | 4.99 to 5.54 | 1.24 | 0.46 | 0.943 | Ce 38% |
| 72 | 5.17 to 5.59 | 1.15 | 0.32 | 0.941 | Ce 38% |
| 73 | 5.27 to 5.63 | 1.33 | 0.34 | 0.939 | Ce 40% |
| 74 | 5.36 to 5.68 | 1.34 | 0.37 | 0.938 | Ce 40% |
| 75 | 5.47 to 5.74 | 1.40 | 0.32 | 0.936 | Ce 40% |
| 76 | 5.57 to 5.78 | 1.44 | 0.25 | 0.934 | Ce 42% |
| 77 | 5.64 to 5.85 | 1.50 | 0.45 | 0.932 | Ce 41% |
| 78 | 5.76 to 5.93 | 1.45 | 0.26 | 0.931 | Ce 43% |
| 79 | 5.80 to 5.99 | 1.40 | 0.30 | 0.929 | Ce 42% |
| 80 | 5.90 to 6.11 | 1.32 | 0.26 | 0.927 | Ce 39% |
| 81 | 5.94 to 6.14 | 1.34 | 0.30 | 0.926 | Ce 38% |
| 82 | 6.01 to 6.21 | 1.35 | 0.27 | 0.924 | O 38% |
| 83 | 6.07 to 6.29 | 1.35 | 0.29 | 0.922 | O 39% |
| 84 | 6.11 to 6.38 | 1.36 | 0.25 | 0.920 | O 38% |
| 85 | 6.17 to 6.43 | 1.30 | 0.30 | 0.919 | O 40% |
| 86 | 6.24 to 6.53 | 1.31 | 0.28 | 0.917 | O 39% |
| 87 | 6.27 to 6.60 | 1.35 | 0.29 | 0.916 | O 42% |
| 88 | 6.30 to 6.69 | 1.41 | 0.25 | 0.914 | O 45% |
| 89 | 6.36 to 6.75 | 1.53 | 0.23 | 0.912 | O 43% |
| 90 | 6.41 to 6.84 | 1.44 | 0.28 | 0.911 | O 46% |
| 91 | 6.45 to 6.89 | 1.28 | 0.30 | 0.909 | O 47% |
| 92 | 6.54 to 6.96 | 1.49 | 0.20 | 0.907 | O 43% |
| 93 | 6.62 to 7.02 | 1.64 | 0.15 | 0.905 | O 49% |
| 94 | 6.67 to 7.11 | 1.58 | 0.16 | 0.903 | O 52% |
| 95 | 6.74 to 7.17 | 1.58 | 0.20 | 0.901 | O 57% |
| 96 | 6.82 to 7.25 | 1.52 | 0.25 | 0.899 | O 62% |
| 97 | 6.85 to 7.32 | 1.38 | 0.35 | 0.897 | O 68% |
| 98 | 6.96 to 7.39 | 1.42 | 0.31 | 0.894 | O 70% |
| 99 | 7.05 to 7.50 | 1.40 | 0.25 | 0.892 | O 69% |
| 100 | 7.25 to 7.55 | 1.23 | 0.26 | 0.890 | O 70% |
| 101 | 7.31 to 7.64 | 1.26 | 0.19 | 0.888 | O 69% |
| 102 | 7.36 to 7.75 | 1.26 | 0.19 | 0.885 | O 72% |
| 103 | 7.45 to 7.85 | 1.33 | 0.25 | 0.883 | O 73% |
| 104 | 7.52 to 7.91 | 1.39 | 0.21 | 0.880 | O 72% |
| 105 | 7.60 to 8.06 | 1.35 | 0.23 | 0.877 | O 74% |
| 106 | 7.73 to 8.14 | 1.35 | 0.24 | 0.875 | O 76% |
| 107 | 7.77 to 8.24 | 1.22 | 0.26 | 0.872 | O 77% |
| 108 | 7.87 to 8.30 | 1.18 | 0.30 | 0.870 | O 79% |
| 109 | 7.91 to 8.35 | 1.23 | 0.26 | 0.868 | O 80% |
| 110 | 8.07 to 8.43 | 1.30 | 0.20 | 0.865 | O 76% |
| 111 | 8.15 to 8.55 | 1.30 | 0.18 | 0.863 | O 77% |
| 112 | 8.24 to 8.61 | 1.31 | 0.15 | 0.861 | O 80% |
| 113 | 8.32 to 8.76 | 1.32 | 0.18 | 0.858 | O 84% |
| 114 | 8.43 to 8.80 | 1.29 | 0.17 | 0.855 | O 85% |
| 115 | 8.52 to 8.86 | 1.22 | 0.22 | 0.852 | O 86% |
| 116 | 8.71 to 9.12 | 1.15 | 0.32 | 0.848 | O 88% |
| 117 | 8.82 to 9.20 | 1.16 | 0.26 | 0.845 | O 88% |
| 118 | 8.90 to 9.28 | 1.15 | 0.26 | 0.842 | O 89% |
| 119 | 8.98 to 9.36 | 1.04 | 0.28 | 0.840 | O 90% |
| 120 | 9.04 to 9.46 | 1.08 | 0.27 | 0.837 | O 90% |
| 121 | 9.11 to 9.72 | 1.15 | 0.23 | 0.834 | O 91% |
| 122 | 9.22 to 9.83 | 1.16 | 0.23 | 0.829 | O 92% |
| 123 | 9.28 to 9.98 | 1.19 | 0.19 | 0.825 | O 92% |
| 124 | 9.43 to 10.19 | 1.20 | 0.22 | 0.821 | O 92% |
| 125 | 9.49 to 10.26 | 1.28 | 0.18 | 0.817 | O 93% |
| 126 | 9.56 to 10.32 | 1.23 | 0.19 | 0.814 | O 93% |
| 127 | 9.75 to 10.43 | 1.19 | 0.22 | 0.810 | O 93% |
| 128 | 9.80 to 10.51 | 1.11 | 0.17 | 0.806 | O 93% |
| 129 | 9.91 to 10.58 | 1.07 | 0.17 | 0.802 | O 94% |
| 130 | 10.17 to 10.68 | 1.03 | 0.19 | 0.798 | O 94% |
| 131 | 10.28 to 10.73 | 1.04 | 0.23 | 0.794 | O 94% |
| 132 | 10.43 to 10.86 | 1.03 | 0.15 | 0.789 | O 94% |
| 133 | 10.63 to 10.97 | 0.98 | 0.19 | 0.784 | O 94% |
| 134 | 10.75 to 11.18 | 0.99 | 0.19 | 0.780 | O 94% |
| 135 | 10.95 to 11.32 | 0.98 | 0.20 | 0.774 | O 92% |
| 136 | 11.12 to 11.41 | 1.03 | 0.16 | 0.769 | O 94% |
| 137 | 11.24 to 11.57 | 1.11 | 0.17 | 0.763 | O 94% |
| 138 | 11.35 to 11.67 | 1.02 | 0.16 | 0.759 | O 95% |
| 139 | 11.45 to 11.87 | 1.00 | 0.22 | 0.754 | O 94% |
| 140 | 11.54 to 12.01 | 0.96 | 0.17 | 0.749 | O 94% |
| 141 | 11.69 to 12.18 | 0.92 | 0.19 | 0.745 | O 95% |
| 142 | 11.77 to 12.26 | 0.95 | 0.20 | 0.740 | O 95% |
| 143 | 11.85 to 12.37 | 0.97 | 0.19 | 0.736 | O 96% |
| 144 | 11.95 to 12.44 | 0.92 | 0.14 | 0.732 | O 96% |
| 145 | 12.01 to 12.54 | 0.89 | 0.14 | 0.729 | O 97% |
| 146 | 12.12 to 12.65 | 0.93 | 0.13 | 0.725 | O 96% |
| 147 | 12.27 to 12.76 | 0.98 | 0.12 | 0.721 | O 96% |
| 148 | 12.45 to 12.85 | 0.99 | 0.13 | 0.717 | O 96% |
| 149 | 12.58 to 12.90 | 0.98 | 0.14 | 0.713 | O 96% |
| 150 | 12.76 to 13.01 | 0.98 | 0.19 | 0.709 | O 96% |
| 151 | 12.86 to 13.17 | 1.02 | 0.15 | 0.706 | O 96% |
| 152 | 12.92 to 13.31 | 1.10 | 0.14 | 0.702 | O 97% |
| 153 | 13.08 to 13.36 | 1.11 | 0.13 | 0.698 | O 97% |
| 154 | 13.18 to 13.40 | 1.18 | 0.17 | 0.695 | O 96% |
| 155 | 13.25 to 13.55 | 1.09 | 0.13 | 0.692 | O 96% |
| 156 | 13.34 to 13.62 | 1.08 | 0.11 | 0.689 | O 97% |
| 157 | 13.41 to 13.73 | 1.07 | 0.12 | 0.686 | O 96% |
| 158 | 13.48 to 13.80 | 1.11 | 0.13 | 0.683 | O 96% |
| 159 | 13.58 to 13.86 | 1.07 | 0.10 | 0.680 | O 97% |
| 160 | 13.66 to 13.92 | 1.00 | 0.10 | 0.677 | O 97% |
| 161 | 13.81 to 14.02 | 0.90 | 0.13 | 0.674 | O 97% |
| 162 | 13.85 to 14.07 | 0.93 | 0.13 | 0.671 | O 96% |
| 163 | 13.90 to 14.15 | 0.79 | 0.14 | 0.667 | O 97% |
| 164 | 14.04 to 14.20 | 0.76 | 0.19 | 0.665 | O 97% |
| 165 | 14.12 to 14.29 | 0.72 | 0.17 | 0.662 | O 97% |
| 166 | 14.20 to 14.67 | 0.73 | 0.17 | 0.658 | O 98% |
| 167 | 14.35 to 14.82 | 0.90 | 0.29 | 0.652 | O 96% |
| 168 | 14.44 to 14.96 | 1.17 | 0.25 | 0.644 | O 95% |
| 169 | 14.59 to 15.15 | 1.36 | 0.21 | 0.637 | O 95% |
| 170 | 14.67 to 15.51 | 1.19 | 0.16 | 0.624 | O 94% |
| 171 | 15.29 to 15.75 | 1.14 | 0.15 | 0.613 | O 94% |
| 172 | 15.61 to 16.03 | 0.96 | 0.14 | 0.601 | O 93% |
| 173 | 15.73 to 16.47 | 0.96 | 0.09 | 0.591 | O 94% |
| 174 | 15.96 to 16.61 | 0.93 | 0.05 | 0.583 | O 95% |
| 175 | 16.29 to 16.71 | 0.89 | 0.06 | 0.576 | O 94% |
| 176 | 16.35 to 16.89 | 0.89 | 0.08 | 0.571 | O 94% |
| 177 | 16.51 to 16.98 | 0.93 | 0.04 | 0.567 | O 94% |
| 178 | 16.59 to 17.03 | 0.93 | 0.06 | 0.563 | O 95% |
| 179 | 16.76 to 17.16 | 0.92 | 0.06 | 0.559 | O 95% |
| 180 | 16.93 to 17.28 | 0.92 | 0.05 | 0.554 | O 95% |
| 181 | 17.02 to 17.36 | 0.91 | 0.05 | 0.550 | O 95% |
| 182 | 17.12 to 17.48 | 0.86 | 0.06 | 0.546 | O 96% |
| 183 | 17.22 to 17.55 | 0.89 | 0.06 | 0.543 | O 96% |
| 184 | 17.50 to 17.64 | 0.91 | 0.09 | 0.538 | O 96% |
| 185 | 17.57 to 17.78 | 0.90 | 0.12 | 0.534 | O 96% |
| 186 | 17.69 to 17.94 | 0.82 | 0.08 | 0.529 | O 96% |
| 187 | 17.77 to 18.18 | 0.82 | 0.18 | 0.524 | O 96% |
| 188 | 17.99 to 18.21 | 0.67 | 0.25 | 0.519 | O 96% |
| 189 | 18.09 to 18.72 | 0.81 | 0.21 | 0.506 | O 95% |
| 190 | 18.67 to 19.03 | 0.87 | 0.08 | 0.494 | O 96% |
| 191 | 19.37 to 19.50 | 0.44 | 0.02 | 0.473 | O 96% |
| 192 | 19.52 to 19.73 | 0.96 | 0.01 | 0.467 | O 97% |

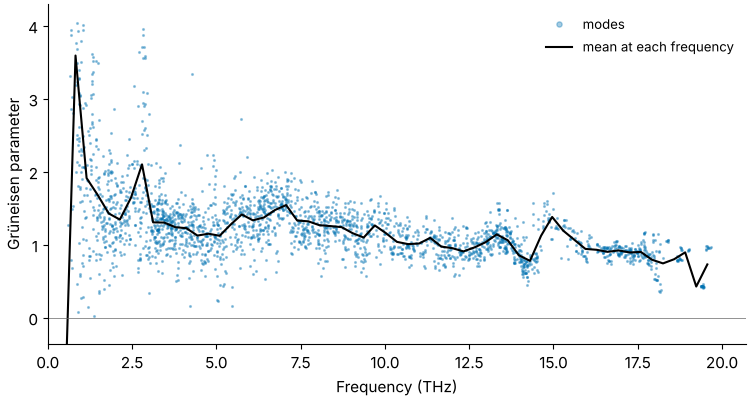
The volume Grüneisen parameters of 2,500 modes of S40 picked at random from the mesh, of which 27 lie outside the plot. A positive one softens as the crystal swells. Modes with a negative one hold 0.4% of the heat capacity at 300 K.

#### Expansion to first order

Warming at a fixed cell builds up a thermal pressure, positive in compression, whose slope with temperature is Σ c·γᵢ/V over the modes, where c is a mode's heat capacity. Letting the cell yield turns that into α = S·Σ c·γ/V. At 300 K, Cv = 2.5208 k per atom and V = 14.661 Å³ per atom, so Cv/V = 2.3739 MPa/K.

| Direction | γ, weighted by heat capacity | Thermal pressure's slope (MPa/K) | α (10⁻⁶/K) |
| --- | --- | --- | --- |
| xx | 1.477 | 3.506 | 12.40 |
| yy | 1.447 | 3.436 | 7.49 |
| zz | 0.999 | 2.371 | 12.00 |
| yz | 0.024 | 0.058 | −0.55 |
| xz | −0.069 | −0.163 | −10.84 |
| xy | −0.032 | −0.077 | −0.54 |

The first three add up to a volume coefficient of 31.9×10⁻⁶/K, and the shears are engineering strains. The tensor's principal values are 6.6, 7.7, 17.6×10⁻⁶/K. Zero-point motion alone swells the static cell by 0.60% in volume. The heat capacity at constant pressure adds T·V·α·C·α, which is 0.0317 k per atom at 300 K.

| T (K) | γ = αBV/Cv | α along a (10⁻⁶/K) | along b | along c | α volume | Volume over the static one (%) | Cp (J/(K mol of atoms)) |
| --- | --- | --- | --- | --- | --- | --- | --- |
| 30 | 2.015 | 2.94 | −0.62 | 3.18 | 7.06 | 0.604 | 2.803 |
| 40 | 1.824 | 3.84 | −0.18 | 4.02 | 9.38 | 0.613 | 4.113 |
| 50 | 1.693 | 4.69 | 0.34 | 4.67 | 11.43 | 0.623 | 5.404 |
| 75 | 1.509 | 6.54 | 1.70 | 5.90 | 15.82 | 0.657 | 8.398 |
| 100 | 1.414 | 7.97 | 2.97 | 6.84 | 19.39 | 0.702 | 10.999 |
| 125 | 1.354 | 9.08 | 4.02 | 7.62 | 22.30 | 0.754 | 13.225 |
| 150 | 1.313 | 9.94 | 4.89 | 8.29 | 24.67 | 0.813 | 15.102 |
| 200 | 1.262 | 11.15 | 6.13 | 9.33 | 28.13 | 0.945 | 17.953 |
| 250 | 1.234 | 11.91 | 6.95 | 10.03 | 30.38 | 1.092 | 19.891 |
| 300 | 1.216 | 12.40 | 7.49 | 10.51 | 31.89 | 1.248 | 21.223 |
| 350 | 1.205 | 12.73 | 7.86 | 10.84 | 32.91 | 1.410 | 22.164 |
| 400 | 1.198 | 12.96 | 8.13 | 11.07 | 33.64 | 1.576 | 22.851 |
| 450 | 1.192 | 13.13 | 8.32 | 11.25 | 34.17 | 1.746 | 23.369 |
| 500 | 1.188 | 13.25 | 8.46 | 11.38 | 34.56 | 1.918 | 23.772 |
| 600 | 1.183 | 13.42 | 8.66 | 11.55 | 35.09 | 2.266 | 24.358 |
| 700 | 1.180 | 13.52 | 8.78 | 11.66 | 35.43 | 2.619 | 24.771 |
| 800 | 1.178 | 13.59 | 8.86 | 11.73 | 35.65 | 2.975 | 25.084 |
| 900 | 1.176 | 13.64 | 8.92 | 11.79 | 35.81 | 3.332 | 25.338 |
| 1000 | 1.175 | 13.67 | 8.96 | 11.82 | 35.92 | 3.691 | 25.554 |

Under 30 K the mesh is too coarse for the few modes that count.

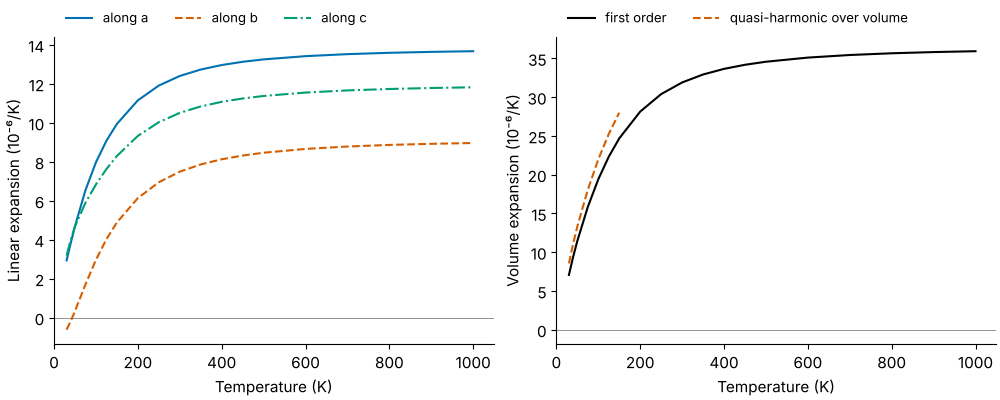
The coefficients of thermal expansion of S40, along the conventional cell's axes to first order (left) and of its volume (right). The quasi-harmonic curve ends where its least free energy leaves the volumes in the fit, or at 1,000 K.

#### The quasi-harmonic approximation over volume

At each of these volumes the cell's shape and the atoms were relaxed in the static potential, and the phonons were calculated again. Energies are in meV per atom, the static one being measured from the static minimum.

| Change (%) | Volume (Å³/atom) | Static energy | Static pressure (GPa) | Lowest mode (THz) | Mean (THz) | Phonons' free energy at 0 K | 300 K | 600 K | 900 K | In the fit |
| --- | --- | --- | --- | --- | --- | --- | --- | --- | --- | --- |
| −3.5 | 14.148 | 5.58 | 3.628 | 1.08i | 8.406 | 52.16 | 11.09 | −96.65 | −242.40 | yes |
| −2.0 | 14.368 | 1.76 | 1.969 | 1.06i | 8.273 | 51.33 | 9.57 | −99.32 | −246.28 | yes |
| −1.0 | 14.514 | 0.43 | 0.947 | 1.03i | 8.184 | 50.78 | 8.46 | −101.31 | −249.19 | yes |
| 0.0 | 14.661 | 0.00 | 0.000 | 0.98i | 8.103 | 50.28 | 7.38 | −103.29 | −252.12 | yes |
| 1.0 | 14.807 | 0.40 | −0.860 | 0.94i | 8.027 | 49.81 | 6.37 | −105.14 | −254.83 | yes |
| 2.0 | 14.954 | 1.55 | −1.620 | 1.34i | 7.956 | 49.38 | 5.62 | −106.34 | −256.46 | no |
| 3.5 | 15.174 | 4.44 | −2.588 | 1.15i | 7.873 | 48.86 | 4.31 | −108.82 | −260.18 | no |
| 5.0 | 15.394 | 8.61 | −3.466 | 0.87i | 7.791 | 48.34 | 3.13 | −111.04 | −263.50 | no |
| 7.0 | 15.687 | 15.84 | −4.357 | 0.58i | 7.706 | 47.81 | 1.52 | −114.25 | −268.43 | no |
| 9.5 | 16.054 | 20.50 | −1.901 | 0.35i | 7.985 | 49.54 | 3.57 | −110.94 | −263.73 | no |

Modes that are imaginary or under 0.1 THz are left out of the sums, and take their entropy with them. So the fit uses the longest run of volumes round the static one in which a real lowest mode keeps a third of its frequency, the share that is left out changes by under 0.05%, the cell relaxed, and the results lie on smooth curves.

The static energy is fitted by a third-order Birch–Murnaghan curve, which gives the calculated pressures within 0.02 GPa, and the phonons' free energy by a parabola, which misses it at 300 K by at most 0.040 meV per atom. Their sum F is least at the equilibrium volume. There B = V·∂²F/∂V², α = (∂s/∂V)/B with s the entropy, and Cp = Cv + T·V·B·α².

| T (K) | Volume (Å³/atom) | B (GPa) | α volume (10⁻⁶/K) | The same to first order | Cp (J/(K mol of atoms)) |
| --- | --- | --- | --- | --- | --- |
| 0 | 14.7482 | 89.9 | 0.0 | 0.0 | 0.000 |
| 50 | 14.7531 | 89.3 | 13.3 | 11.4 | 5.453 |
| 75 | 14.7589 | 88.8 | 18.0 | 15.8 | 8.462 |
| 100 | 14.7663 | 88.2 | 22.0 | 19.4 | 11.076 |
| 125 | 14.7751 | 87.6 | 25.2 | 22.3 | 13.312 |
| 150 | 14.7849 | 86.9 | 28.0 | 24.7 | 15.198 |

By 200 K the least free energy has left the volumes in the fit, and no value is given.

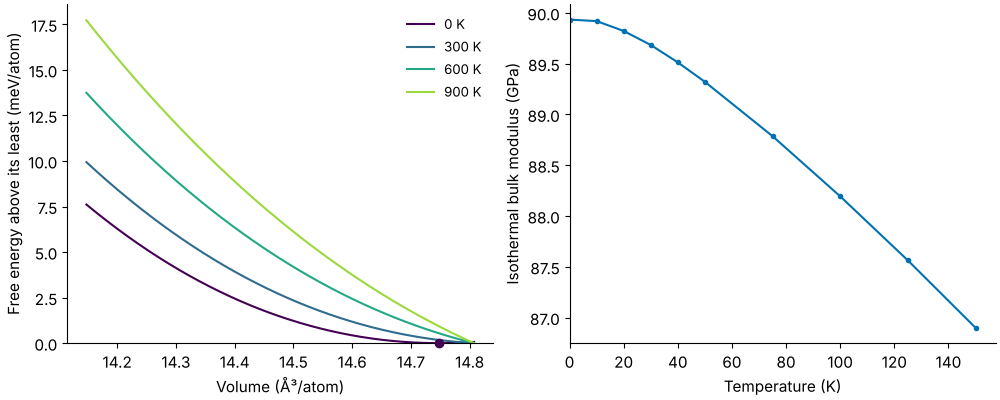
The fitted quasi-harmonic free energy of S40 against volume, each curve measured from its own lowest value, with a dot on each minimum that lies inside the range (left). The bulk modulus is the curvature at the minimum (right).

#### Error bars

The first-order calculation was repeated with a supercell of 1216 atoms, a mesh of 6×6×2 and strains of ±1.0%. Its lowest mode is 0.96i THz. At 300 K the two runs give the following.

| Run | α along a (10⁻⁶/K) | along b | along c | α volume | γ = αBV/Cv | Static B (GPa) | Cp (J/(K mol of atoms)) | Entropy (J/(K mol of atoms)) |
| --- | --- | --- | --- | --- | --- | --- | --- | --- |
| Main | 12.40 | 7.49 | 10.51 | 31.89 | 1.22 | 90.56 | 21.22 | 27.03 |
| Repeated | 16.85 | 3.24 | 14.70 | 35.49 | 1.35 | 90.42 | 21.28 | 27.03 |

The route over volume ends at 150 K, so the two theories' difference there is carried to 300 K in proportion to the temperature.

| Value | Source | Arithmetic | Change |
| --- | --- | --- | --- |
| Volume expansion, first order (10⁻⁶/K) | supercell, mesh and strain | 35.49 − 31.89 | 3.60 |
| Volume expansion, first order (10⁻⁶/K) | the two theories | (27.99 − 24.67) × 300/150 | 6.64 |
| Grüneisen parameter, αBV/Cv | supercell, mesh and strain | 1.35 − 1.22 | 0.13 |
| Grüneisen parameter, αBV/Cv | the two theories | 6.64 × 0.0381, which is BV/Cv in 10⁶ K | 0.25 |
| Cp (J/(K mol of atoms)) | supercell, mesh and strain | 21.28 − 21.22 | 0.06 |
| Cp (J/(K mol of atoms)) | the expansion's bar | 2 × 7.55/31.89 × 0.26, which is Cp − Cv | 0.12 |
| Vibrational entropy (J/(K mol of atoms)) | supercell, mesh and strain | 27.03 − 27.03 | 0.00 |
| Static bulk modulus (GPa) | supercell, mesh and strain | 90.42 − 90.56 | −0.14 |

A value's bar is the root of the sum of the squares of its changes, and at least one in the last place that is printed.

### The polymorph's values

| At 300 K | Value | Error bar | The bar covers |
| --- | --- | --- | --- |
| Volume expansion, first order (10⁻⁶/K) | 31.9 | ±7.6 | supercell, mesh and strain; the two theories |
| Grüneisen parameter, αBV/Cv | 1.22 | ±0.28 | supercell, mesh and strain; the two theories |
| Cp (J/(K mol of atoms)) | 21.22 | ±0.13 | supercell, mesh and strain; the expansion's bar |
| Vibrational entropy (J/(K mol of atoms)) | 27.03 | ±0.01 | supercell, mesh and strain |
| Static bulk modulus (GPa) | 90.6 | ±0.1 | supercell, mesh and strain |
| Cp (J/(g K)) | 0.308 | ±0.002 | supercell, mesh and strain; the expansion's bar |
| Debye temperature of the hot limit, from the mean square frequency (K) | 594 | not calculated | nothing |

The linear expansion of S40 at 300 K, to first order and in 10⁻⁶/K, is:

| Run | Along a | Along b | Along c | Least principal value | Middle | Greatest |
| --- | --- | --- | --- | --- | --- | --- |
| Main | 12.4 | 7.5 | 10.5 | 6.6 | 7.7 | 17.6 |
| Repeated with other settings | 16.9 | 3.2 | 14.7 | 2.6 | 11.9 | 21.1 |

As a test, six supercells were drawn from the harmonic phonons' own distribution of displacements, with zero-point motion. This is the rms force that the harmonic constants miss in them, as a share of the whole, at the first of 100, 300 and 600 K where it passes 40%. The test's supercell is smaller than the phonons', and has harmonic constants of its own. A large share need not shift an element's mean frequency much.

| T (K) | All atoms of S40 | O | Zn | Ce | Tl |
| --- | --- | --- | --- | --- | --- |
| 300 | 36% | 34% | 42% | 28% | 62% |
| 600 | 49% | 48% | 54% | 39% | 73% |

No bar covers anharmonicity beyond the quasi-harmonic level or the functional's error. With the force constants interpolated between the supercell's own wave vectors, S40 has imaginary modes down to 1.00i THz, which are left out of any sum that meets them. At q = (1/5, −2/5, 2/5) in the conventional cell's reciprocal axes, interpolation gives 1.00i THz, and a supercell that holds that wave vector gives 0.97i THz. So the structure may distort when cold, and values that hang on the lowest modes are unsure. In S40 49% of the rms force at 600 K isn't harmonic, so its values at that temperature and above are rough. For Tl in S40 62% of the rms force isn't harmonic at 300 K, so that element's motion is rough from there. No separate long-range electric term is added to the phonons, so the splitting of longitudinal from transverse optical modes is missing at Γ and rough near it. Values above room temperature assume that the phase survives.

## Thermal conductivity of the lattice of polymorph S40

The phonons here are calculated in the learned interatomic potential that was used for the structure search.

Phonons carry heat in two ways. Each mode travels as a particle until it is scattered, which gives κ = Σ c·v·v·τ/V from its heat capacity c, group velocity v and lifetime τ. Where branches lie closer together than their widths, heat also passes between them like a wave. That second part, the coherence, comes from the terms of the Green–Kubo formula that join two different branches at one wave vector, each weighted by a Lorentzian of their difference in frequency with the sum of their widths. It is negligible in simple crystals, but its share grows with temperature, and it can dominate in large or soft cells. Both need the modes' widths, and so the cubic part of the energy.

### Polymorph S40

The structure (64 atoms in the primitive cell) is at rest in the potential, and its harmonic constants come from a supercell of 2560 atoms.

#### How anharmonic it is

Six supercells were drawn at each temperature from the harmonic phonons' own distribution of displacements, with zero-point motion and without modes under 0.3 THz. The measure is the rms of the force that the harmonic constants miss, over the rms of the whole force. The test's supercell is smaller than the phonons', and has harmonic constants of its own. Perturbation theory is taken here to be rough where that passes 0.4.

| T (K) | All atoms | O | Zn | Ce | Tl |
| --- | --- | --- | --- | --- | --- |
| 100 | 0.212 | 0.189 | 0.281 | 0.202 | 0.384 |
| 300 | 0.360 | 0.342 | 0.420 | 0.282 | 0.619 |
| 600 | 0.491 | 0.481 | 0.538 | 0.388 | 0.727 |

#### Third-order force constants

Each atom of the primitive cell was moved by ±0.03 Å along each axis, together with each atom within 5.56 Å of it, in a supercell of 256 atoms. That took 109,008 supercells. From the force F on a third atom, Φ = −[F(+,+) − F(+,−) − F(−,+) + F(−,−)]/(4h²), where h is the step. The constants were kept for the 69,490 ordered sets of three atoms, the first in the primitive cell, that all lie within that range of one another. They should not depend on the order of the three, and averaging over the orders changed them by 1.43%. They should also sum to zero over any one atom, since moving the whole crystal costs nothing. The cut-off breaks that rule slightly, and restoring it changed them by 1.91%.

#### Widths

A mode decays into two others, or merges with one, at a rate given by the golden rule, and its width is that rate over 2π. The sum runs over a mesh of 75 wave vectors, of which 38 are distinct, with tetrahedra for the conservation of energy. Natural isotopes add a width that doesn't depend on temperature. Widths here are full widths in THz, and a lifetime is τ = 1/(2π × width). These are the optical modes at Γ. The rule fails for a mode that is wider than its frequency, and overstates the isotopes' width in a flat branch. No separate long-range electric term is added to the phonons, so the splitting of longitudinal from transverse optical modes is missing at Γ and rough near it.

| Mode | THz | Width at 100 K | 300 K | 600 K | From isotopes | Lifetime at 300 K (ps) |
| --- | --- | --- | --- | --- | --- | --- |
| 4 | 0.78 | 0.1098 | 0.3533 | 0.7118 | 0.0000 | 0.450 |
| 5 | 0.81 | 0.0876 | 0.2807 | 0.5659 | 0.0000 | 0.567 |
| 6 | 0.88 | 0.0832 | 0.2574 | 0.5167 | 0.0000 | 0.618 |
| 7 | 0.95 | 0.0772 | 0.2433 | 0.4893 | 0.0000 | 0.654 |
| 8 | 1.01 | 0.0963 | 0.2959 | 0.5938 | 0.0000 | 0.538 |
| 9 | 1.04 | 0.0212 | 0.0709 | 0.1437 | 0.0000 | 2.25 |
| 10 | 1.10 | 0.0182 | 0.0612 | 0.1240 | 0.0000 | 2.60 |
| 11 | 1.20 | 0.0207 | 0.0690 | 0.1401 | 0.0000 | 2.30 |
| 12 | 1.24 | 0.0348 | 0.1140 | 0.2306 | 0.0000 | 1.40 |
| 13 | 1.31 | 0.0397 | 0.1279 | 0.2583 | 0.0000 | 1.24 |
| 14 | 1.43 | 0.0711 | 0.2246 | 0.4523 | 0.0000 | 0.708 |
| 15 | 1.46 | 0.0699 | 0.2188 | 0.4400 | 0.0000 | 0.727 |
| 16 | 1.52 | 0.0914 | 0.2931 | 0.5912 | 0.0001 | 0.543 |
| 17 | 1.62 | 0.0547 | 0.1780 | 0.3599 | 0.0001 | 0.893 |
| 18 | 1.63 | 0.0461 | 0.1489 | 0.3011 | 0.0001 | 1.07 |
| 19 | 1.69 | 0.0702 | 0.2219 | 0.4467 | 0.0000 | 0.717 |
| 20 | 1.82 | 0.0603 | 0.2001 | 0.4052 | 0.0001 | 0.795 |
| 21 | 1.89 | 0.1820 | 0.5714 | 1.1492 | 0.0001 | 0.278 |
| 22 | 1.92 | 0.0710 | 0.2259 | 0.4557 | 0.0001 | 0.704 |
| 23 | 1.95 | 0.1364 | 0.4211 | 0.8456 | 0.0001 | 0.378 |
| 24 | 1.99 | 0.0420 | 0.1394 | 0.2827 | 0.0001 | 1.14 |
| 25 | 2.02 | 0.1445 | 0.4538 | 0.9144 | 0.0001 | 0.351 |
| 26 | 2.15 | 0.0944 | 0.3005 | 0.6067 | 0.0001 | 0.530 |
| 27 | 2.22 | 0.2047 | 0.6444 | 1.2989 | 0.0001 | 0.247 |
| 28 | 2.33 | 0.1770 | 0.5681 | 1.1459 | 0.0002 | 0.280 |
| 29 | 2.45 | 0.3551 | 1.0827 | 2.1723 | 0.0001 | 0.147 |
| 30 | 2.59 | 0.2740 | 0.8485 | 1.7044 | 0.0004 | 0.187 |
| 31 | 2.66 | 0.4458 | 1.3695 | overdamped | 0.0001 | 0.116 |
| 32 | 2.76 | 0.1982 | 0.6917 | 1.4161 | 0.0005 | 0.230 |
| 33 | 2.85 | 0.0711 | 0.2460 | 0.5020 | 0.0043 | 0.636 |
| 34 | 2.90 | 0.0986 | 0.3247 | 0.6591 | 0.0003 | 0.490 |
| 35 | 2.95 | 0.0901 | 0.3066 | 0.6248 | 0.0006 | 0.518 |
| 36 | 3.00 | 0.1800 | 0.6037 | 1.2290 | 0.0008 | 0.263 |
| 37 | 3.05 | 0.0984 | 0.3234 | 0.6559 | 0.0006 | 0.491 |
| 38 | 3.18 | 0.0550 | 0.1877 | 0.3835 | 0.0005 | 0.846 |
| 39 | 3.21 | 0.0868 | 0.2946 | 0.6010 | 0.0008 | 0.539 |
| 40 | 3.23 | 0.0299 | 0.1116 | 0.2313 | 0.0003 | 1.42 |
| 41 | 3.27 | 0.0466 | 0.1728 | 0.3578 | 0.0007 | 0.917 |
| 42 | 3.34 | 0.0450 | 0.1602 | 0.3301 | 0.0004 | 0.991 |
| 43 | 3.38 | 0.0434 | 0.1696 | 0.3535 | 0.0007 | 0.934 |
| 44 | 3.43 | 0.0510 | 0.1891 | 0.3914 | 0.0005 | 0.840 |
| 45 | 3.47 | 0.1493 | 0.4733 | 0.9556 | 0.0024 | 0.335 |
| 46 | 3.52 | 0.0161 | 0.0714 | 0.1515 | 0.0002 | 2.22 |
| 47 | 3.56 | 0.0540 | 0.1967 | 0.4067 | 0.0016 | 0.802 |
| 48 | 3.60 | 0.0750 | 0.2550 | 0.5209 | 0.0029 | 0.617 |
| 49 | 3.67 | 0.0814 | 0.2964 | 0.6122 | 0.0009 | 0.535 |
| 50 | 3.73 | 0.0996 | 0.3542 | 0.7294 | 0.0010 | 0.448 |
| 51 | 3.81 | 0.1400 | 0.4468 | 0.9034 | 0.0033 | 0.354 |
| 52 | 3.83 | 0.2012 | 0.6434 | 1.2999 | 0.0021 | 0.247 |
| 53 | 3.90 | 0.0517 | 0.1994 | 0.4156 | 0.0005 | 0.796 |
| 54 | 3.92 | 0.0427 | 0.1650 | 0.3441 | 0.0005 | 0.961 |
| 55 | 3.99 | 0.0465 | 0.1810 | 0.3782 | 0.0009 | 0.875 |
| 56 | 4.01 | 0.0379 | 0.1432 | 0.2983 | 0.0012 | 1.10 |
| 57 | 4.04 | 0.0634 | 0.2223 | 0.4572 | 0.0010 | 0.713 |
| 58 | 4.10 | 0.0311 | 0.1248 | 0.2631 | 0.0013 | 1.26 |
| 59 | 4.13 | 0.0446 | 0.1646 | 0.3414 | 0.0015 | 0.958 |
| 60 | 4.15 | 0.0778 | 0.2624 | 0.5368 | 0.0027 | 0.600 |
| 61 | 4.21 | 0.0504 | 0.1815 | 0.3750 | 0.0053 | 0.852 |
| 62 | 4.32 | 0.0854 | 0.2992 | 0.6164 | 0.0013 | 0.530 |
| 63 | 4.40 | 0.1549 | 0.5018 | 1.0168 | 0.0022 | 0.316 |
| 64 | 4.47 | 0.1408 | 0.4706 | 0.9602 | 0.0017 | 0.337 |
| 65 | 4.53 | 0.0815 | 0.3190 | 0.6717 | 0.0021 | 0.496 |
| 66 | 4.56 | 0.0636 | 0.2192 | 0.4496 | 0.0070 | 0.704 |
| 67 | 4.60 | 0.0982 | 0.3493 | 0.7228 | 0.0027 | 0.452 |
| 68 | 4.64 | 0.1098 | 0.3701 | 0.7578 | 0.0029 | 0.427 |
| 69 | 4.74 | 0.0759 | 0.2737 | 0.5668 | 0.0031 | 0.575 |
| 70 | 4.93 | 0.1204 | 0.4257 | 0.8788 | 0.0017 | 0.372 |
| 71 | 4.97 | 0.1329 | 0.4283 | 0.8709 | 0.0029 | 0.369 |
| 72 | 5.21 | 0.2243 | 0.7092 | 1.4360 | 0.0022 | 0.224 |
| 73 | 5.28 | 0.2090 | 0.6777 | 1.3831 | 0.0007 | 0.235 |
| 74 | 5.48 | 0.1524 | 0.5202 | 1.0715 | 0.0021 | 0.305 |
| 75 | 5.54 | 0.0995 | 0.3674 | 0.7671 | 0.0016 | 0.431 |
| 76 | 5.61 | 0.1476 | 0.5033 | 1.0369 | 0.0010 | 0.316 |
| 77 | 5.69 | 0.1332 | 0.4744 | 0.9850 | 0.0019 | 0.334 |
| 78 | 5.79 | 0.1104 | 0.3616 | 0.7389 | 0.0014 | 0.439 |
| 79 | 5.89 | 0.1487 | 0.5008 | 1.0310 | 0.0019 | 0.317 |
| 80 | 5.99 | 0.1370 | 0.4426 | 0.9036 | 0.0016 | 0.358 |
| 81 | 6.06 | 0.1286 | 0.4410 | 0.9088 | 0.0024 | 0.359 |
| 82 | 6.13 | 0.1937 | 0.6610 | 1.3590 | 0.0008 | 0.240 |
| 83 | 6.18 | 0.1398 | 0.4776 | 0.9864 | 0.0011 | 0.332 |
| 84 | 6.26 | 0.1419 | 0.4774 | 0.9820 | 0.0006 | 0.333 |
| 85 | 6.36 | 0.1805 | 0.5682 | 1.1567 | 0.0048 | 0.278 |
| 86 | 6.38 | 0.1380 | 0.4745 | 0.9789 | 0.0023 | 0.334 |
| 87 | 6.47 | 0.2001 | 0.6354 | 1.2911 | 0.0015 | 0.250 |
| 88 | 6.52 | 0.1428 | 0.4715 | 0.9668 | 0.0022 | 0.336 |
| 89 | 6.57 | 0.1509 | 0.4984 | 1.0258 | 0.0023 | 0.318 |
| 90 | 6.70 | 0.1376 | 0.4695 | 0.9722 | 0.0019 | 0.338 |
| 91 | 6.71 | 0.1893 | 0.6125 | 1.2582 | 0.0035 | 0.258 |
| 92 | 6.84 | 0.1695 | 0.5573 | 1.1446 | 0.0088 | 0.281 |
| 93 | 6.90 | 0.1355 | 0.4852 | 1.0130 | 0.0044 | 0.325 |
| 94 | 6.98 | 0.1401 | 0.4997 | 1.0438 | 0.0029 | 0.317 |
| 95 | 7.05 | 0.1039 | 0.3855 | 0.8144 | 0.0030 | 0.410 |
| 96 | 7.12 | 0.1595 | 0.5357 | 1.1063 | 0.0009 | 0.297 |
| 97 | 7.19 | 0.2383 | 0.7956 | 1.6315 | 0.0004 | 0.200 |
| 98 | 7.21 | 0.1094 | 0.3846 | 0.8010 | 0.0004 | 0.413 |
| 99 | 7.36 | 0.1400 | 0.4789 | 0.9949 | 0.0004 | 0.332 |
| 100 | 7.43 | 0.2047 | 0.6725 | 1.3794 | 0.0006 | 0.236 |
| 101 | 7.45 | 0.2152 | 0.6805 | 1.3917 | 0.0006 | 0.234 |
| 102 | 7.57 | 0.1710 | 0.5668 | 1.1676 | 0.0009 | 0.280 |
| 103 | 7.63 | 0.1194 | 0.3981 | 0.8229 | 0.0007 | 0.399 |
| 104 | 7.67 | 0.1399 | 0.4783 | 0.9955 | 0.0014 | 0.332 |
| 105 | 7.81 | 0.1884 | 0.6233 | 1.2901 | 0.0014 | 0.255 |
| 106 | 7.99 | 0.2118 | 0.6597 | 1.3457 | 0.0020 | 0.241 |
| 107 | 8.07 | 0.1311 | 0.4494 | 0.9332 | 0.0004 | 0.354 |
| 108 | 8.09 | 0.1242 | 0.4428 | 0.9251 | 0.0012 | 0.358 |
| 109 | 8.15 | 0.2304 | 0.7172 | 1.4632 | 0.0017 | 0.221 |
| 110 | 8.23 | 0.1914 | 0.6172 | 1.2710 | 0.0021 | 0.257 |
| 111 | 8.33 | 0.1681 | 0.5388 | 1.1093 | 0.0022 | 0.294 |
| 112 | 8.37 | 0.0983 | 0.3381 | 0.7084 | 0.0011 | 0.469 |
| 113 | 8.47 | 0.1637 | 0.5426 | 1.1231 | 0.0016 | 0.292 |
| 114 | 8.59 | 0.1575 | 0.5315 | 1.1050 | 0.0012 | 0.299 |
| 115 | 8.76 | 0.2261 | 0.7118 | 1.4594 | 0.0019 | 0.223 |
| 116 | 8.79 | 0.2272 | 0.7239 | 1.4893 | 0.0016 | 0.219 |
| 117 | 9.16 | 0.1705 | 0.5532 | 1.1428 | 0.0012 | 0.287 |
| 118 | 9.26 | 0.2127 | 0.6502 | 1.3276 | 0.0009 | 0.244 |
| 119 | 9.26 | 0.3508 | 1.0017 | 2.0144 | 0.0015 | 0.159 |
| 120 | 9.36 | 0.1829 | 0.6120 | 1.2751 | 0.0008 | 0.260 |
| 121 | 9.45 | 0.2233 | 0.6922 | 1.4163 | 0.0006 | 0.230 |
| 122 | 9.85 | 0.1757 | 0.5304 | 1.0848 | 0.0005 | 0.300 |
| 123 | 9.95 | 0.1838 | 0.5539 | 1.1321 | 0.0004 | 0.287 |
| 124 | 10.18 | 0.2726 | 0.8162 | 1.6590 | 0.0007 | 0.195 |
| 125 | 10.32 | 0.2214 | 0.6364 | 1.2949 | 0.0004 | 0.250 |
| 126 | 10.38 | 0.2512 | 0.7043 | 1.4216 | 0.0005 | 0.226 |
| 127 | 10.50 | 0.1943 | 0.5851 | 1.1937 | 0.0008 | 0.272 |
| 128 | 10.51 | 0.1535 | 0.4573 | 0.9353 | 0.0007 | 0.347 |
| 129 | 10.57 | 0.1530 | 0.4493 | 0.9166 | 0.0005 | 0.354 |
| 130 | 10.64 | 0.1455 | 0.4410 | 0.9058 | 0.0005 | 0.360 |
| 131 | 10.71 | 0.1629 | 0.4863 | 0.9957 | 0.0005 | 0.327 |
| 132 | 10.76 | 0.2214 | 0.6412 | 1.2998 | 0.0006 | 0.248 |
| 133 | 10.93 | 0.1608 | 0.4781 | 0.9775 | 0.0006 | 0.333 |
| 134 | 10.98 | 0.1798 | 0.5047 | 1.0197 | 0.0004 | 0.315 |
| 135 | 11.01 | 0.1826 | 0.5382 | 1.0964 | 0.0005 | 0.295 |
| 136 | 11.19 | 0.1748 | 0.5006 | 1.0177 | 0.0011 | 0.317 |
| 137 | 11.21 | 0.1602 | 0.4538 | 0.9219 | 0.0007 | 0.350 |
| 138 | 11.24 | 0.1630 | 0.4550 | 0.9236 | 0.0003 | 0.350 |
| 139 | 11.32 | 0.1858 | 0.5050 | 1.0158 | 0.0005 | 0.315 |
| 140 | 11.51 | 0.2122 | 0.5816 | 1.1686 | 0.0005 | 0.273 |
| 141 | 11.58 | 0.1578 | 0.4404 | 0.8904 | 0.0008 | 0.361 |
| 142 | 11.72 | 0.1566 | 0.4190 | 0.8413 | 0.0006 | 0.379 |
| 143 | 11.80 | 0.1942 | 0.5088 | 1.0158 | 0.0009 | 0.312 |
| 144 | 11.93 | 0.1727 | 0.4480 | 0.8938 | 0.0008 | 0.355 |
| 145 | 12.03 | 0.2108 | 0.5527 | 1.1019 | 0.0016 | 0.287 |
| 146 | 12.09 | 0.2744 | 0.6996 | 1.3819 | 0.0012 | 0.227 |
| 147 | 12.28 | 0.2006 | 0.5224 | 1.0390 | 0.0011 | 0.304 |
| 148 | 12.42 | 0.2271 | 0.5877 | 1.1652 | 0.0014 | 0.270 |
| 149 | 12.55 | 0.2311 | 0.5858 | 1.1590 | 0.0014 | 0.271 |
| 150 | 12.76 | 0.1950 | 0.4869 | 0.9608 | 0.0028 | 0.325 |
| 151 | 12.96 | 0.1639 | 0.4013 | 0.7891 | 0.0025 | 0.394 |
| 152 | 13.14 | 0.2631 | 0.6502 | 1.2785 | 0.0011 | 0.244 |
| 153 | 13.33 | 0.1524 | 0.3592 | 0.7027 | 0.0020 | 0.441 |
| 154 | 13.38 | 0.1635 | 0.3974 | 0.7803 | 0.0057 | 0.395 |
| 155 | 13.40 | 0.1574 | 0.3779 | 0.7403 | 0.0015 | 0.419 |
| 156 | 13.54 | 0.1975 | 0.4825 | 0.9471 | 0.0020 | 0.328 |
| 157 | 13.61 | 0.1619 | 0.3776 | 0.7363 | 0.0024 | 0.419 |
| 158 | 13.72 | 0.1882 | 0.4378 | 0.8529 | 0.0019 | 0.362 |
| 159 | 13.83 | 0.1467 | 0.3391 | 0.6612 | 0.0042 | 0.464 |
| 160 | 13.88 | 0.1686 | 0.3779 | 0.7316 | 0.0033 | 0.418 |
| 161 | 13.92 | 0.1543 | 0.3633 | 0.7114 | 0.0021 | 0.436 |
| 162 | 13.98 | 0.1606 | 0.3794 | 0.7421 | 0.0015 | 0.418 |
| 163 | 14.08 | 0.1855 | 0.4185 | 0.8106 | 0.0033 | 0.377 |
| 164 | 14.10 | 0.1480 | 0.3355 | 0.6510 | 0.0032 | 0.470 |
| 165 | 14.22 | 0.1506 | 0.3342 | 0.6461 | 0.0034 | 0.471 |
| 166 | 14.24 | 0.1835 | 0.4210 | 0.8175 | 0.0038 | 0.375 |
| 167 | 14.94 | 0.5252 | 1.0522 | 1.9900 | 0.0030 | 0.151 |
| 168 | 14.98 | 0.3427 | 0.7223 | 1.3780 | 0.0020 | 0.220 |
| 169 | 15.14 | 0.4106 | 0.9136 | 1.7616 | 0.0003 | 0.174 |
| 170 | 15.16 | 0.3349 | 0.6963 | 1.3249 | 0.0001 | 0.229 |
| 171 | 15.27 | 0.5099 | 1.0950 | 2.0993 | 0.0020 | 0.145 |
| 172 | 15.60 | 0.2859 | 0.5829 | 1.1061 | 0.0017 | 0.272 |
| 173 | 15.74 | 0.5225 | 1.0458 | 1.9760 | 0.0019 | 0.152 |
| 174 | 15.96 | 0.4148 | 0.8007 | 1.5002 | 0.0014 | 0.198 |
| 175 | 16.31 | 0.4933 | 0.9240 | 1.7187 | 0.0020 | 0.172 |
| 176 | 16.33 | 0.5100 | 0.9429 | 1.7474 | 0.0014 | 0.169 |
| 177 | 16.49 | 0.5254 | 1.0092 | 1.8905 | 0.0022 | 0.157 |
| 178 | 16.55 | 0.4718 | 0.9067 | 1.6942 | 0.0020 | 0.175 |
| 179 | 16.77 | 0.4498 | 0.8600 | 1.6034 | 0.0029 | 0.184 |
| 180 | 16.93 | 0.4281 | 0.7792 | 1.4387 | 0.0021 | 0.204 |
| 181 | 17.01 | 0.4770 | 0.8826 | 1.6342 | 0.0019 | 0.180 |
| 182 | 17.11 | 0.4391 | 0.8095 | 1.4969 | 0.0019 | 0.196 |
| 183 | 17.20 | 0.4536 | 0.8257 | 1.5232 | 0.0016 | 0.192 |
| 184 | 17.61 | 0.3164 | 0.6237 | 1.1674 | 0.0098 | 0.251 |
| 185 | 17.70 | 0.6166 | 1.0459 | 1.8987 | 0.0022 | 0.152 |
| 186 | 17.89 | 0.5074 | 0.9550 | 1.7729 | 0.0099 | 0.165 |
| 187 | 17.98 | 0.4300 | 0.7504 | 1.3698 | 0.0029 | 0.211 |
| 188 | 18.02 | 0.4130 | 0.7172 | 1.3070 | 0.0015 | 0.221 |
| 189 | 18.12 | 0.3549 | 0.6194 | 1.1300 | 0.0063 | 0.254 |
| 190 | 18.79 | 0.5351 | 0.9081 | 1.6434 | 0.0053 | 0.174 |
| 191 | 19.38 | 0.4562 | 0.7938 | 1.4451 | 0.0055 | 0.199 |
| 192 | 19.73 | 0.3339 | 0.5769 | 1.0440 | 0.0017 | 0.275 |

Over the whole mesh at 300 K, with the branches numbered by frequency and the means weighted by heat capacity:

| Branch | Mean THz | Heat capacity (kJ/(m³ K)) | Mean speed (km/s) | Mean width (THz) | Particle conductivity (mW/(m K)) |
| --- | --- | --- | --- | --- | --- |
| 1 | 0.53 | 6.3 | 1.730 | 0.3703 | 8.4 |
| 2 | 0.68 | 14.5 | 0.381 | 0.1533 | 3.1 |
| 3 | 0.81 | 14.5 | 0.303 | 0.1535 | 1.0 |
| 4 | 0.86 | 14.7 | 0.236 | 0.1477 | 0.4 |
| 5 | 0.92 | 14.7 | 0.313 | 0.1628 | 0.7 |
| 6 | 0.97 | 14.7 | 0.306 | 0.1405 | 0.9 |
| 7 | 1.03 | 14.7 | 0.333 | 0.1261 | 1.2 |
| 8 | 1.10 | 14.7 | 0.255 | 0.1233 | 0.6 |
| 9 | 1.15 | 14.7 | 0.272 | 0.1330 | 0.5 |
| 10 | 1.22 | 14.7 | 0.281 | 0.1418 | 0.8 |
| 11 | 1.27 | 14.7 | 0.233 | 0.1548 | 0.3 |
| 12 | 1.33 | 14.7 | 0.250 | 0.1922 | 0.4 |
| 13 | 1.41 | 14.7 | 0.271 | 0.1983 | 0.5 |
| 14 | 1.48 | 14.6 | 0.293 | 0.2096 | 0.5 |
| 15 | 1.55 | 14.6 | 0.233 | 0.2245 | 0.3 |
| 16 | 1.62 | 14.6 | 0.289 | 0.1887 | 0.5 |
| 17 | 1.67 | 14.6 | 0.231 | 0.2351 | 0.4 |
| 18 | 1.74 | 14.6 | 0.239 | 0.2282 | 0.5 |
| 19 | 1.80 | 14.6 | 0.255 | 0.2282 | 0.5 |
| 20 | 1.85 | 14.6 | 0.269 | 0.3490 | 0.4 |
| 21 | 1.91 | 14.6 | 0.277 | 0.2783 | 0.3 |
| 22 | 1.97 | 14.6 | 0.374 | 0.2570 | 0.9 |
| 23 | 2.04 | 14.6 | 0.603 | 0.2121 | 3.3 |
| 24 | 2.11 | 14.6 | 0.595 | 0.2049 | 2.6 |
| 25 | 2.20 | 14.6 | 0.529 | 0.2296 | 1.7 |
| 26 | 2.29 | 14.6 | 0.327 | 0.3968 | 0.3 |
| 27 | 2.37 | 14.5 | 0.459 | 0.3605 | 0.8 |
| 28 | 2.46 | 14.5 | 0.488 | 0.3054 | 0.8 |
| 29 | 2.55 | 14.5 | 0.610 | 0.3107 | 1.8 |
| 30 | 2.66 | 14.5 | 0.605 | 0.4512 | 1.4 |
| 31 | 2.75 | 14.5 | 0.617 | 0.3969 | 1.2 |
| 32 | 2.83 | 14.5 | 0.462 | 0.3756 | 0.9 |
| 33 | 2.90 | 14.5 | 0.496 | 0.4132 | 0.9 |
| 34 | 2.97 | 14.4 | 0.481 | 0.3794 | 0.8 |
| 35 | 3.03 | 14.4 | 0.453 | 0.2771 | 0.8 |
| 36 | 3.10 | 14.4 | 0.578 | 0.3072 | 1.0 |
| 37 | 3.16 | 14.4 | 0.303 | 0.2391 | 0.4 |
| 38 | 3.22 | 14.4 | 0.396 | 0.2391 | 0.8 |
| 39 | 3.27 | 14.4 | 0.339 | 0.2727 | 0.5 |
| 40 | 3.32 | 14.4 | 0.335 | 0.2575 | 0.4 |
| 41 | 3.37 | 14.4 | 0.297 | 0.2378 | 0.4 |
| 42 | 3.41 | 14.4 | 0.330 | 0.2315 | 0.4 |
| 43 | 3.47 | 14.3 | 0.292 | 0.2084 | 0.4 |
| 44 | 3.51 | 14.3 | 0.372 | 0.2500 | 0.5 |
| 45 | 3.56 | 14.3 | 0.339 | 0.2892 | 0.4 |
| 46 | 3.61 | 14.3 | 0.307 | 0.2557 | 0.4 |
| 47 | 3.66 | 14.3 | 0.386 | 0.2999 | 0.5 |
| 48 | 3.72 | 14.3 | 0.380 | 0.2905 | 0.7 |
| 49 | 3.78 | 14.3 | 0.475 | 0.3151 | 0.6 |
| 50 | 3.85 | 14.3 | 0.418 | 0.3295 | 0.5 |
| 51 | 3.91 | 14.2 | 0.497 | 0.3064 | 0.9 |
| 52 | 3.97 | 14.2 | 0.482 | 0.3238 | 0.8 |
| 53 | 4.03 | 14.2 | 0.541 | 0.3043 | 0.9 |
| 54 | 4.08 | 14.2 | 0.536 | 0.3289 | 0.9 |
| 55 | 4.14 | 14.2 | 0.586 | 0.3395 | 0.9 |
| 56 | 4.19 | 14.2 | 0.471 | 0.3697 | 0.7 |
| 57 | 4.24 | 14.2 | 0.523 | 0.4331 | 0.6 |
| 58 | 4.30 | 14.1 | 0.552 | 0.3209 | 0.9 |
| 59 | 4.38 | 14.1 | 0.632 | 0.4447 | 1.0 |
| 60 | 4.46 | 14.1 | 0.783 | 0.4403 | 1.7 |
| 61 | 4.52 | 14.1 | 0.747 | 0.4015 | 1.5 |
| 62 | 4.60 | 14.1 | 0.703 | 0.4440 | 1.1 |
| 63 | 4.66 | 14.0 | 0.656 | 0.4325 | 1.0 |
| 64 | 4.73 | 14.0 | 0.584 | 0.4237 | 0.7 |
| 65 | 4.80 | 14.0 | 0.722 | 0.4423 | 1.2 |
| 66 | 4.85 | 14.0 | 0.768 | 0.4621 | 1.2 |
| 67 | 4.93 | 14.0 | 0.835 | 0.5400 | 1.3 |
| 68 | 5.01 | 14.0 | 0.638 | 0.4271 | 1.0 |
| 69 | 5.09 | 13.9 | 0.804 | 0.4673 | 1.4 |
| 70 | 5.17 | 13.9 | 0.660 | 0.4771 | 0.9 |
| 71 | 5.26 | 13.9 | 0.743 | 0.4830 | 1.4 |
| 72 | 5.35 | 13.8 | 0.604 | 0.5126 | 0.7 |
| 73 | 5.43 | 13.8 | 0.630 | 0.5462 | 0.7 |
| 74 | 5.51 | 13.8 | 0.560 | 0.4718 | 0.6 |
| 75 | 5.59 | 13.8 | 0.498 | 0.4415 | 0.6 |
| 76 | 5.67 | 13.7 | 0.566 | 0.4403 | 0.6 |
| 77 | 5.75 | 13.7 | 0.599 | 0.4530 | 0.9 |
| 78 | 5.82 | 13.7 | 0.848 | 0.5072 | 1.9 |
| 79 | 5.91 | 13.7 | 0.428 | 0.4716 | 0.4 |
| 80 | 5.98 | 13.6 | 0.406 | 0.4580 | 0.5 |
| 81 | 6.04 | 13.6 | 0.505 | 0.4752 | 0.5 |
| 82 | 6.12 | 13.6 | 0.441 | 0.5073 | 0.4 |
| 83 | 6.19 | 13.6 | 0.592 | 0.4931 | 0.8 |
| 84 | 6.26 | 13.5 | 0.511 | 0.4711 | 0.5 |
| 85 | 6.33 | 13.5 | 0.554 | 0.5123 | 0.5 |
| 86 | 6.39 | 13.5 | 0.537 | 0.5080 | 0.5 |
| 87 | 6.46 | 13.5 | 0.582 | 0.5166 | 0.6 |
| 88 | 6.53 | 13.4 | 0.538 | 0.5139 | 0.5 |
| 89 | 6.59 | 13.4 | 0.563 | 0.4997 | 0.6 |
| 90 | 6.65 | 13.4 | 0.616 | 0.5159 | 0.7 |
| 91 | 6.72 | 13.4 | 0.596 | 0.5718 | 0.5 |
| 92 | 6.80 | 13.3 | 0.621 | 0.5175 | 0.6 |
| 93 | 6.87 | 13.3 | 0.622 | 0.5040 | 0.8 |
| 94 | 6.94 | 13.3 | 0.641 | 0.4608 | 0.9 |
| 95 | 7.04 | 13.3 | 0.730 | 0.4921 | 1.0 |
| 96 | 7.10 | 13.2 | 0.806 | 0.4965 | 1.2 |
| 97 | 7.19 | 13.2 | 0.544 | 0.5826 | 0.6 |
| 98 | 7.27 | 13.2 | 0.848 | 0.5408 | 1.3 |
| 99 | 7.36 | 13.1 | 0.985 | 0.5244 | 2.1 |
| 100 | 7.45 | 13.1 | 0.447 | 0.6035 | 0.3 |
| 101 | 7.52 | 13.1 | 0.580 | 0.5501 | 0.7 |
| 102 | 7.60 | 13.0 | 0.579 | 0.5871 | 0.5 |
| 103 | 7.70 | 13.0 | 0.626 | 0.5323 | 0.7 |
| 104 | 7.78 | 13.0 | 0.837 | 0.5144 | 1.4 |
| 105 | 7.89 | 12.9 | 0.952 | 0.5295 | 1.7 |
| 106 | 7.97 | 12.9 | 0.592 | 0.5653 | 0.6 |
| 107 | 8.06 | 12.8 | 0.543 | 0.5639 | 0.5 |
| 108 | 8.13 | 12.8 | 0.638 | 0.5937 | 0.7 |
| 109 | 8.20 | 12.8 | 0.794 | 0.5852 | 1.1 |
| 110 | 8.29 | 12.7 | 0.552 | 0.5075 | 0.6 |
| 111 | 8.37 | 12.7 | 0.597 | 0.5266 | 0.7 |
| 112 | 8.45 | 12.7 | 0.619 | 0.5498 | 0.6 |
| 113 | 8.54 | 12.6 | 0.771 | 0.5446 | 0.9 |
| 114 | 8.64 | 12.6 | 0.958 | 0.5675 | 1.7 |
| 115 | 8.73 | 12.5 | 0.658 | 0.5718 | 0.7 |
| 116 | 8.84 | 12.5 | 0.767 | 0.6130 | 1.1 |
| 117 | 8.96 | 12.4 | 0.777 | 0.5980 | 1.0 |
| 118 | 9.04 | 12.4 | 0.797 | 0.5773 | 1.0 |
| 119 | 9.13 | 12.4 | 0.640 | 0.6251 | 0.6 |
| 120 | 9.23 | 12.3 | 0.742 | 0.5841 | 0.9 |
| 121 | 9.33 | 12.3 | 1.241 | 0.5644 | 3.1 |
| 122 | 9.44 | 12.2 | 1.033 | 0.5911 | 2.1 |
| 123 | 9.59 | 12.1 | 1.676 | 0.5645 | 4.3 |
| 124 | 9.70 | 12.1 | 2.086 | 0.5362 | 6.5 |
| 125 | 9.80 | 12.0 | 1.763 | 0.5256 | 5.3 |
| 126 | 9.92 | 12.0 | 0.998 | 0.5884 | 1.6 |
| 127 | 10.06 | 11.9 | 1.319 | 0.6004 | 2.6 |
| 128 | 10.18 | 11.8 | 1.018 | 0.6134 | 1.4 |
| 129 | 10.28 | 11.8 | 1.341 | 0.6062 | 2.5 |
| 130 | 10.40 | 11.7 | 1.161 | 0.6055 | 2.0 |
| 131 | 10.52 | 11.7 | 1.324 | 0.6587 | 2.6 |
| 132 | 10.65 | 11.6 | 0.889 | 0.6184 | 1.1 |
| 133 | 10.80 | 11.5 | 0.836 | 0.6088 | 1.0 |
| 134 | 10.90 | 11.5 | 0.761 | 0.5809 | 0.9 |
| 135 | 11.09 | 11.4 | 0.667 | 0.6209 | 0.6 |
| 136 | 11.24 | 11.3 | 0.578 | 0.5855 | 0.5 |
| 137 | 11.42 | 11.2 | 0.726 | 0.5601 | 1.0 |
| 138 | 11.53 | 11.2 | 0.929 | 0.5638 | 1.6 |
| 139 | 11.67 | 11.1 | 1.218 | 0.6046 | 2.4 |
| 140 | 11.81 | 11.0 | 1.300 | 0.6526 | 2.4 |
| 141 | 11.93 | 11.0 | 1.078 | 0.6052 | 1.6 |
| 142 | 12.06 | 10.9 | 1.158 | 0.6187 | 1.8 |
| 143 | 12.18 | 10.8 | 0.853 | 0.5867 | 1.1 |
| 144 | 12.28 | 10.8 | 1.260 | 0.5903 | 1.9 |
| 145 | 12.36 | 10.7 | 1.035 | 0.5817 | 1.4 |
| 146 | 12.47 | 10.7 | 1.032 | 0.5647 | 1.4 |
| 147 | 12.58 | 10.6 | 1.052 | 0.5838 | 1.4 |
| 148 | 12.70 | 10.5 | 0.724 | 0.5508 | 0.7 |
| 149 | 12.80 | 10.5 | 0.699 | 0.5200 | 0.7 |
| 150 | 12.90 | 10.4 | 0.554 | 0.5297 | 0.4 |
| 151 | 13.00 | 10.4 | 0.558 | 0.5104 | 0.4 |
| 152 | 13.12 | 10.3 | 0.643 | 0.4848 | 0.9 |
| 153 | 13.22 | 10.3 | 0.723 | 0.5025 | 0.7 |
| 154 | 13.29 | 10.2 | 0.508 | 0.5197 | 0.4 |
| 155 | 13.39 | 10.2 | 0.672 | 0.4892 | 0.8 |
| 156 | 13.47 | 10.1 | 0.583 | 0.4979 | 0.5 |
| 157 | 13.54 | 10.1 | 0.557 | 0.4493 | 0.5 |
| 158 | 13.63 | 10.0 | 0.489 | 0.4354 | 0.4 |
| 159 | 13.71 | 10.0 | 0.449 | 0.4307 | 0.3 |
| 160 | 13.79 | 10.0 | 0.394 | 0.4066 | 0.3 |
| 161 | 13.88 | 9.9 | 0.288 | 0.4176 | 0.1 |
| 162 | 13.96 | 9.9 | 0.561 | 0.4627 | 0.6 |
| 163 | 14.05 | 9.8 | 0.678 | 0.4775 | 0.7 |
| 164 | 14.12 | 9.8 | 0.438 | 0.4293 | 0.3 |
| 165 | 14.21 | 9.7 | 0.427 | 0.4125 | 0.3 |
| 166 | 14.31 | 9.7 | 0.669 | 0.4640 | 0.7 |
| 167 | 14.46 | 9.6 | 1.268 | 0.6567 | 1.6 |
| 168 | 14.66 | 9.5 | 1.064 | 0.6923 | 1.2 |
| 169 | 14.86 | 9.4 | 0.737 | 0.7540 | 0.6 |
| 170 | 15.24 | 9.2 | 0.771 | 0.7875 | 0.6 |
| 171 | 15.50 | 9.0 | 1.291 | 0.8752 | 1.5 |
| 172 | 15.84 | 8.8 | 0.627 | 0.7744 | 0.3 |
| 173 | 16.11 | 8.7 | 0.983 | 0.7301 | 0.8 |
| 174 | 16.34 | 8.6 | 0.974 | 0.8631 | 0.8 |
| 175 | 16.53 | 8.5 | 0.650 | 0.8513 | 0.3 |
| 176 | 16.66 | 8.4 | 0.800 | 0.8459 | 0.4 |
| 177 | 16.75 | 8.4 | 0.708 | 0.8522 | 0.3 |
| 178 | 16.89 | 8.3 | 0.588 | 0.8288 | 0.2 |
| 179 | 17.00 | 8.2 | 0.636 | 0.8446 | 0.3 |
| 180 | 17.12 | 8.2 | 0.661 | 0.8714 | 0.3 |
| 181 | 17.24 | 8.1 | 0.596 | 0.8613 | 0.2 |
| 182 | 17.34 | 8.0 | 0.556 | 0.8805 | 0.2 |
| 183 | 17.44 | 8.0 | 0.559 | 0.8272 | 0.2 |
| 184 | 17.57 | 7.9 | 0.397 | 0.8504 | 0.1 |
| 185 | 17.68 | 7.9 | 0.652 | 0.8002 | 0.3 |
| 186 | 17.81 | 7.8 | 0.528 | 0.7970 | 0.2 |
| 187 | 17.96 | 7.7 | 0.489 | 0.8217 | 0.1 |
| 188 | 18.09 | 7.6 | 0.396 | 0.7832 | 0.1 |
| 189 | 18.46 | 7.4 | 1.197 | 0.8458 | 1.2 |
| 190 | 18.82 | 7.3 | 0.637 | 0.8445 | 0.3 |
| 191 | 19.42 | 7.0 | 0.208 | 0.8593 | 0.0 |
| 192 | 19.61 | 6.9 | 0.321 | 0.6412 | 0.1 |

The heat capacity comes to 2.37 MJ/(m³ K), and the last column to 0.188 W/(m K). The mean mode moves at 0.63 km/s and has a width of 0.46 THz, against a mean spacing between branches of 19.73/192 = 0.10 THz. Weighted by the particle conductivity, the median speed is 1.20 km/s, the median lifetime 0.34 ps and the median mean free path 0.48 nm.

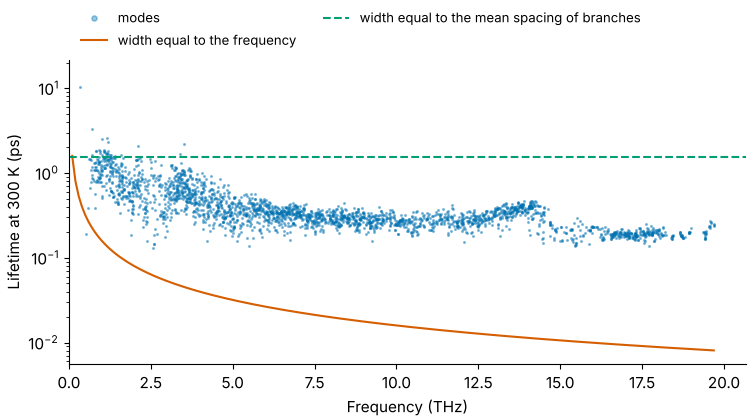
The lifetimes at 300 K of 2,500 modes of S40, picked at random from the mesh's distinct wave vectors. Modes below the dashed line overlap their neighbours, as do some above it where branches crowd. Below the solid line a mode would hardly oscillate, and 1 of those drawn lies there.

#### The conductivity

Conductivities are in W/(m K). x, y and z are the Cartesian axes in which the conventional cell's unit vectors are a = (1.000, 0.001, 0.000), b = (0.002, 1.000, −0.001), c = (0.127, 0.118, 0.985).

| T (K) | xx | yy | zz | yz | xz | xy | Mean as particles | Mean between branches | Mean in total | Width ÷ frequency, capped at 100%, mean by heat capacity |
| --- | --- | --- | --- | --- | --- | --- | --- | --- | --- | --- |
| 50 | 0.558 | 0.619 | 0.224 | −0.026 | −0.052 | 0.004 | 0.331 | 0.136 | 0.467 | 1.8% |
| 100 | 0.934 | 1.038 | 0.303 | −0.016 | −0.015 | −0.015 | 0.298 | 0.460 | 0.758 | 3.2% |
| 150 | 1.223 | 1.332 | 0.409 | −0.013 | −0.004 | −0.020 | 0.273 | 0.715 | 0.988 | 4.5% |
| 200 | 1.357 | 1.465 | 0.498 | −0.010 | 0.001 | −0.021 | 0.242 | 0.865 | 1.107 | 5.8% |
| 300 | 1.407 | 1.508 | 0.614 | −0.006 | 0.005 | −0.024 | 0.188 | 0.988 | 1.176 | 8.3% |
| 400 | 1.369 | 1.460 | 0.681 | −0.004 | 0.006 | −0.025 | 0.150 | 1.020 | 1.170 | 10.9% |
| 500 | 1.316 | 1.398 | 0.722 | −0.002 | 0.007 | −0.026 | 0.124 | 1.021 | 1.145 | 13.4% |
| 600 | 1.266 | 1.340 | 0.749 | −0.001 | 0.007 | −0.026 | 0.105 | 1.013 | 1.118 | 16.0% |
| 750 | 1.201 | 1.266 | 0.774 | 0.000 | 0.007 | −0.026 | 0.085 | 0.995 | 1.080 | 19.8% |
| 900 | 1.148 | 1.206 | 0.789 | 0.000 | 0.007 | −0.026 | 0.072 | 0.976 | 1.047 | 23.7% |

At 300 K the principal values are 0.614, 1.40 and 1.51, and the terms between branches give 84% of the mean. From 300 to 600 K the mean goes as T to the power −0.07, where particles with a classical heat capacity would give −1. The value at 50 K hangs on few modes, and is the least sure.

With the heat capacity C, the mean conductivity gives the diffusivity κ/C, which sets how fast a change of temperature spreads, and the effusivity √(κC), which sets how much heat a surface takes up.

| T (K) | κ (W/(m K)) | C (MJ/(m³ K)) | Diffusivity (mm²/s) | Effusivity (W √s/(m² K)) |
| --- | --- | --- | --- | --- |
| 100 | 0.758 | 1.24 | 0.611 | 970 |
| 300 | 1.18 | 2.37 | 0.496 | 1670 |
| 600 | 1.12 | 2.69 | 0.416 | 1730 |

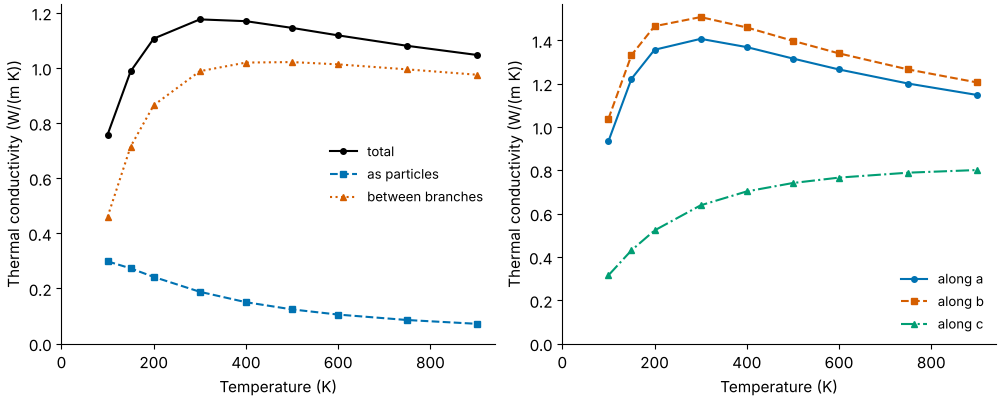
The lattice's thermal conductivity of S40, from the first run (on a mesh, with Lorentzian lines), as the mean over directions with its two parts (left), and in total along the conventional cell's axes (right).

#### Which phonons carry it

| Frequency (THz) | Particle conductivity at 300 K (mW/(m K)) |
| --- | --- |
| 0.00 to 0.99 | 14.3 |
| 0.99 to 1.97 | 8.1 |
| 1.97 to 2.96 | 16.7 |
| 2.96 to 3.95 | 10.3 |
| 3.95 to 4.93 | 15.5 |
| 4.93 to 5.92 | 11.7 |
| 5.92 to 6.91 | 8.8 |
| 6.91 to 7.89 | 11.1 |
| 7.89 to 8.88 | 9.6 |
| 8.88 to 9.87 | 21.3 |
| 9.87 to 10.85 | 18.0 |
| 10.85 to 11.84 | 8.6 |
| 11.84 to 12.83 | 12.9 |
| 12.83 to 13.82 | 5.8 |
| 13.82 to 14.80 | 5.8 |
| 14.80 to 15.79 | 2.7 |
| 15.79 to 16.78 | 2.8 |
| 16.78 to 17.76 | 1.9 |
| 17.76 to 18.75 | 1.6 |
| 18.75 to 19.74 | 0.4 |

| Mean free path up to (nm) | Share of the particle conductivity |
| --- | --- |
| 0.060 | 0.2% |
| 0.12 | 2.5% |
| 0.24 | 15.3% |
| 0.48 | 49.8% |
| 0.96 | 85.2% |
| 1.9 | 94.1% |
| 3.9 | 96.2% |
| 7.7 | 96.2% |

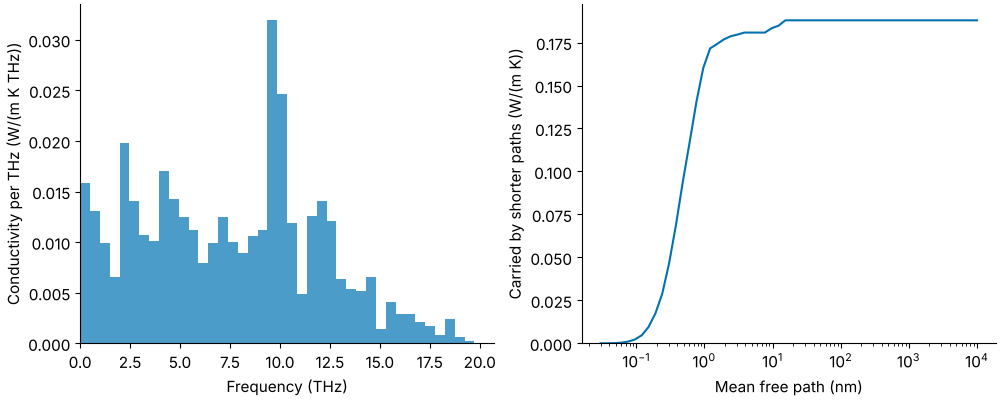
Which phonons of S40 carry the particle part of the conductivity at 300 K, by frequency (left) and accumulated over mean free path (right). Half of it comes from under 7.7 THz, and half from paths shorter than 0.48 nm.

Walls a distance L apart add a rate of about v/L to each mode. This is the mean conductivity with them, taking the terms between branches as unchanged, beside that of an isotopically pure crystal.

| T (K) | Large crystal | L = 10 nm | L = 30 nm | L = 100 nm | L = 1,000 nm | No isotopes |
| --- | --- | --- | --- | --- | --- | --- |
| 100 | 0.758 | 0.695 | 0.728 | 0.746 | 0.757 | 0.761 |
| 300 | 1.18 | 1.16 | 1.17 | 1.17 | 1.18 | 1.18 |
| 600 | 1.12 | 1.11 | 1.12 | 1.12 | 1.12 | 1.12 |

#### Convergence

At 300 K, as means over directions in W/(m K):

| Run | Wave vectors | Range of the constants (Å) | As particles | Between branches | Total |
| --- | --- | --- | --- | --- | --- |
| Main | 75 | 5.56 | 0.188 | 0.988 | 1.176 |
| Coarser mesh | 18 | 5.56 | 0.133 | 0.958 | 1.092 |
| Coarser mesh and shorter range | 18 | 4.56 | 0.131 | 0.964 | 1.095 |

The runs' differences give an error bar on the mean at 300 K. Where the finer mesh gives more, what a mesh misses is taken to go as its spacing.

| Source | Arithmetic | Change (W/(m K)) |
| --- | --- | --- |
| Mesh, carried on to an endless one | (1.176 − 1.092)/(∛(75/18) − 1) | 0.138 |
| Range of the constants | 1.095 − 1.092 | 0.003 |

The root of the sum of their squares is 0.138 W/(m K).

A finite mesh misses the longest sound waves, and relaxation times treat collisions that keep the crystal momentum as if they resisted the flow. Both tend to make the value too low, and leaving out four-phonon scattering and defects makes it too high.

### The polymorph's values

At 300 K the mean is 1.18 ± 0.14 W/(m K). That bar is the mean's alone, and covers the mesh and the range of the third-order constants, but those constants weren't tested against DFT for S40. It doesn't cover the harmonic supercell's size, four-phonon scattering, the shift of frequencies with temperature or defects, which may matter more.

At 300 K S40 conducts 1.41, 1.51 and 0.638 W/(m K) along its conventional axes a, b and c. Half of its particle part comes from mean free paths under 0.48 nm, and grains of 30 nm would bring the mean down to 1.17 W/(m K).

In S40 the modes' widths at 300 K average 8% of their frequencies, counting none as over 100%, and modes wider than their frequency hold 0.1% of the heat capacity. The theory takes the widths to be small, so the value is far rougher than its bar. With the force constants interpolated between the supercell's own wave vectors, S40 has imaginary modes down to 1.00i THz, which are left out of any sum that meets them. At q = (1/5, −2/5, 2/5) in the conventional cell's reciprocal axes, interpolation gives 1.00i THz, and a supercell that holds that wave vector gives 0.97i THz. So the structure may distort when cold, and values that hang on the lowest modes are unsure. In S40 49% of the rms force at 600 K isn't harmonic, so its values at that temperature and above are rough. For Tl in S40 62% of the rms force isn't harmonic at 300 K, so that element's motion is rough from there. No separate long-range electric term is added to the phonons, so the splitting of longitudinal from transverse optical modes is missing at Γ and rough near it. The values are for a perfect crystal, and assume that the phase survives at each temperature.



Further known sources of error: the mesh of k-points or wave vectors.

## Inelastic neutron scattering of polymorph S40

The phonons here are calculated in the learned interatomic potential that was used for the structure search.

A neutron that creates a phonon loses that phonon's energy, so the scattering at each momentum transfer Q maps the spectrum. For one mode of angular frequency ω and eigenvector e, the strength is |Σ b·exp(−Q·U·Q/2)·(Q·e)/√m|²·(n + 1)·ħ/(2ω). Σ runs over the primitive cell's N atoms, b is the natural element's coherent scattering length in pymatgen's table, U the atom's mean square displacement, m its mass and n the mode's occupation. The dynamical matrix is taken at Q with the atoms' positions in its phases, so e already holds the phase factor through which the atoms interfere. S(Q, E) is the sum of the strengths in an energy bin, averaged over the directions of Q, and divided by N and by the bin's width. Modes under 0.1 THz are left out.

### Polymorph S40

The phonons are the learned potential's, from a supercell of 2560 atoms. In each of 40 shells of Q, 0.25 1/Å thick, 100 vectors were drawn at random. The table gives S(Q, E) in thousandths of fm² per meV and atom, averaged over ranges of Q in 1/Å. Empty rows are skipped. Below the optical modes the scattering comes from few of the vectors, and is the least sure. Warming fills the low modes, but its thermal factor also weakens every one-phonon line, so the warm spectrum can lie under the cold one at high energies.

| Energy (meV) | 20 K, Q 0 to 2 | 20 K, Q 2 to 4 | 20 K, Q 4 to 6 | 20 K, Q 6 to 8 | 20 K, Q 8 to 10 | 300 K, Q 2 to 10 |
| --- | --- | --- | --- | --- | --- | --- |
| 0.0 to 2.1 | 1.3 | 16.1 | 39.8 | 45.1 | 74.2 | 211.7 |
| 2.1 to 4.2 | 4.2 | 45.1 | 109.6 | 179.0 | 283.6 | 433.5 |
| 4.2 to 6.4 | 3.7 | 37.1 | 91.0 | 163.8 | 241.0 | 309.3 |
| 6.4 to 8.5 | 2.7 | 25.9 | 65.2 | 116.2 | 183.4 | 192.6 |
| 8.5 to 10.6 | 1.6 | 16.8 | 40.5 | 70.6 | 108.5 | 110.5 |
| 10.6 to 12.7 | 1.4 | 15.4 | 37.5 | 64.8 | 100.9 | 95.7 |
| 12.7 to 14.8 | 1.5 | 17.7 | 42.1 | 80.4 | 116.5 | 106.4 |
| 14.8 to 17.0 | 1.3 | 15.4 | 37.0 | 70.1 | 100.6 | 82.1 |
| 17.0 to 19.1 | 1.2 | 15.3 | 38.2 | 70.9 | 99.4 | 74.5 |
| 19.1 to 21.2 | 1.2 | 13.5 | 34.8 | 64.8 | 86.0 | 60.9 |
| 21.2 to 23.3 | 1.2 | 11.1 | 29.6 | 52.8 | 75.2 | 48.5 |
| 23.3 to 25.5 | 1.2 | 11.3 | 30.7 | 55.7 | 75.7 | 48.8 |
| 25.5 to 27.6 | 1.3 | 13.2 | 37.0 | 63.1 | 89.5 | 54.9 |
| 27.6 to 29.7 | 0.9 | 13.0 | 34.8 | 64.5 | 86.2 | 53.1 |
| 29.7 to 31.8 | 0.8 | 15.2 | 40.7 | 67.4 | 94.0 | 56.4 |
| 31.8 to 33.9 | 0.8 | 14.2 | 36.0 | 62.0 | 92.1 | 51.6 |
| 33.9 to 36.1 | 0.9 | 14.0 | 36.4 | 61.1 | 91.9 | 49.8 |
| 36.1 to 38.2 | 0.9 | 13.3 | 35.6 | 59.8 | 89.7 | 47.0 |
| 38.2 to 40.3 | 0.9 | 10.6 | 26.9 | 46.5 | 62.7 | 34.8 |
| 40.3 to 42.4 | 1.2 | 9.2 | 24.7 | 44.4 | 61.2 | 32.5 |
| 42.4 to 44.5 | 1.1 | 8.5 | 24.9 | 41.2 | 55.9 | 30.0 |
| 44.5 to 46.7 | 1.0 | 6.6 | 19.8 | 33.0 | 47.3 | 23.9 |
| 46.7 to 48.8 | 1.2 | 6.6 | 20.0 | 33.0 | 51.9 | 24.6 |
| 48.8 to 50.9 | 1.6 | 7.1 | 21.8 | 36.6 | 56.1 | 26.4 |
| 50.9 to 53.0 | 1.6 | 8.1 | 22.4 | 40.6 | 60.4 | 28.3 |
| 53.0 to 55.1 | 1.8 | 9.0 | 21.7 | 40.5 | 62.0 | 28.6 |
| 55.1 to 57.3 | 2.2 | 10.3 | 24.7 | 43.5 | 74.9 | 32.3 |
| 57.3 to 59.4 | 2.0 | 9.4 | 22.6 | 40.2 | 65.4 | 29.5 |
| 59.4 to 61.5 | 0.8 | 3.8 | 9.4 | 17.8 | 27.0 | 11.9 |
| 61.5 to 63.6 | 0.5 | 2.4 | 6.0 | 10.1 | 16.7 | 6.9 |
| 63.6 to 65.8 | 0.5 | 2.4 | 6.5 | 10.5 | 18.5 | 7.4 |
| 65.8 to 67.9 | 0.6 | 2.8 | 7.3 | 12.8 | 20.2 | 8.5 |
| 67.9 to 70.0 | 1.2 | 5.3 | 12.7 | 24.1 | 35.9 | 15.6 |
| 70.0 to 72.1 | 1.4 | 6.2 | 13.9 | 28.2 | 41.0 | 18.1 |
| 72.1 to 74.2 | 1.4 | 5.6 | 12.5 | 27.9 | 37.0 | 16.8 |
| 74.2 to 76.4 | 0.7 | 2.6 | 5.7 | 11.5 | 17.5 | 7.4 |
| 76.4 to 78.5 | 0.4 | 1.8 | 3.7 | 8.3 | 12.1 | 5.1 |
| 78.5 to 80.6 | 0.3 | 1.4 | 3.4 | 5.9 | 8.1 | 2.9 |
| 80.6 to 82.7 | 0.3 | 1.1 | 2.9 | 5.5 | 8.2 | 3.4 |

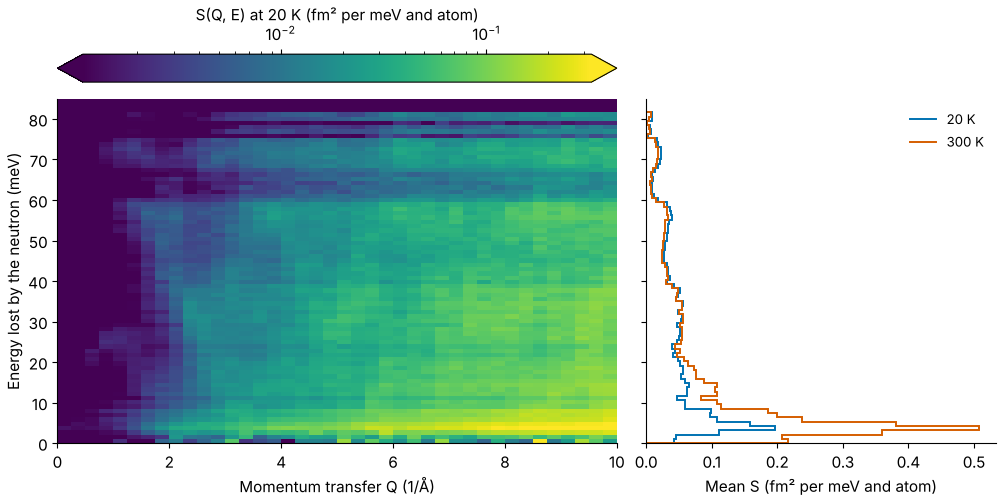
The coherent one-phonon scattering by a powder of S40 at 20 K (left, on a logarithmic scale), and its mean over Q from 2 to 10 1/Å at two temperatures (right). The speckle comes from sampling 100 vectors in each shell of Q.

These are the peaks of the mean spectrum at 20 K. A peak is a bin, 1.06 meV wide, that stands over three combined standard errors above the dip between it and any higher one. The search starts after the first bin that lies wholly above 0.1 THz, and at most the ten highest are listed.

| Energy (meV) | THz | S (fm² per meV and atom) | Standard error of S over ten batches of directions |
| --- | --- | --- | --- |
| 3.7 | 0.90 | 0.1970 | ±0.0015 |
| 14.3 | 3.46 | 0.0659 | ±0.0008 |
| 22.8 | 5.51 | 0.0441 | ±0.0005 |
| 31.3 | 7.57 | 0.0551 | ±0.0006 |
| 34.5 | 8.33 | 0.0557 | ±0.0009 |
| 37.6 | 9.10 | 0.0510 | ±0.0006 |
| 40.8 | 9.87 | 0.0359 | ±0.0009 |
| 55.7 | 13.46 | 0.0392 | ±0.0010 |
| 65.2 | 15.77 | 0.0107 | ±0.0003 |
| 72.6 | 17.57 | 0.0231 | ±0.0005 |

### Limits

As a test, six supercells were drawn from the harmonic phonons' own distribution of displacements, with zero-point motion. This is the rms force that the harmonic constants miss in them, as a share of the whole, at the first of 100, 300 and 600 K where it passes 40%. The test's supercell is smaller than the phonons', and has harmonic constants of its own. A large share need not shift an element's mean frequency much.

| T (K) | All atoms of S40 | O | Zn | Ce | Tl |
| --- | --- | --- | --- | --- | --- |
| 300 | 36% | 34% | 42% | 28% | 62% |
| 600 | 49% | 48% | 54% | 39% | 73% |

The bars cover the sampling alone. Incoherent scattering, absorption, scattering by several phonons and the modes' widths are left out, as is which Q and E an instrument can reach. With the force constants interpolated between the supercell's own wave vectors, S40 has imaginary modes down to 1.00i THz, which are left out of any sum that meets them. At q = (1/5, −2/5, 2/5) in the conventional cell's reciprocal axes, interpolation gives 1.00i THz, and a supercell that holds that wave vector gives 0.97i THz. So the structure may distort when cold, and values that hang on the lowest modes are unsure. In S40 49% of the rms force at 600 K isn't harmonic, so its values at that temperature and above are rough. For Tl in S40 62% of the rms force isn't harmonic at 300 K, so that element's motion is rough from there. No separate long-range electric term is added to the phonons, so the splitting of longitudinal from transverse optical modes is missing at Γ and rough near it.

## Powder patterns and thermal motion of polymorph S40

DFT here is VASP in r²SCAN+rVV10.

The phonons here are calculated in the learned interatomic potential that was used for the structure search.

A powder pattern is how a laboratory would recognise the phase. The lines' places follow from the cell by Bragg's law, λ = 2d sin θ, and their strengths from the structure factor F = Σ f·exp(−2π² g·U·g)·exp(2πi g·r), summed over the atoms. Here g is the reciprocal vector of length 1/d, r an atom's place, U its tensor of mean square displacements, and f its scattering strength. For X-rays f starts at the atomic number and falls with sin θ/λ, and for neutrons it's a fixed length, which doesn't grow with the atomic number. Both come from standard tables for neutral, natural atoms. The wavelength is set to λ = 1.5406 Å (copper Kα₁) throughout.

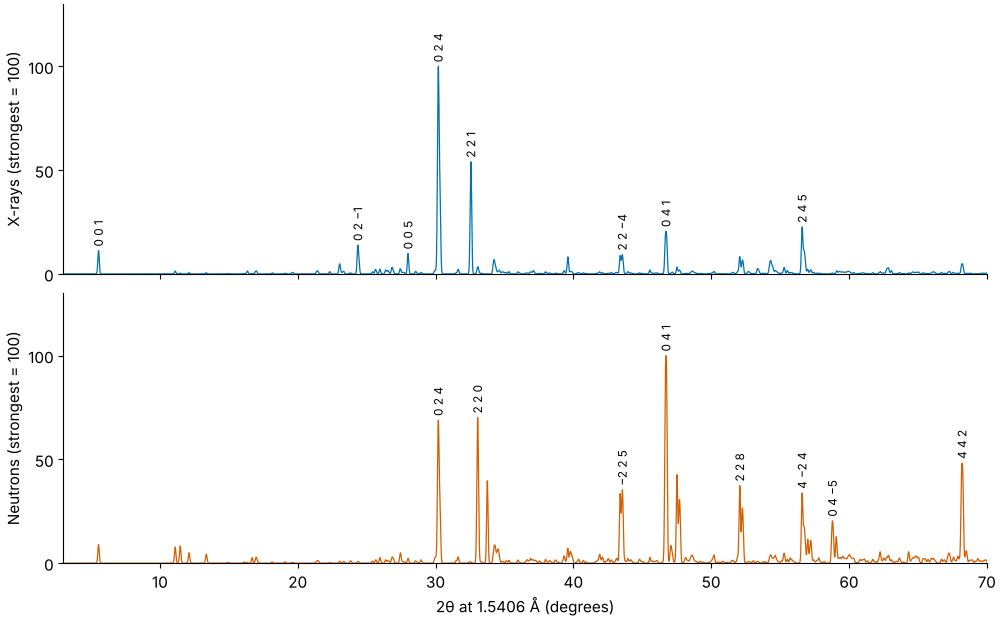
The calculated powder pattern of S40, for X-rays (top) and neutrons (bottom). Lines are given a full width of 0.12°, and some strong peaks are labelled, in the conventional cell of S40, by the reflection that adds the most at their top.

### Polymorph S40

DFT's static cell, in P1, has a = 7.728, b = 7.752 and c = 16.096 Å, with α = 83.1°, β = 82.6° and γ = 89.9°. The thermal strain comes from the learned potential's phonons in twelve strained cells. To first order it is the elastic compliance times Σ E·γ/V, where E is a mode's energy with its zero-point part, γ its Grüneisen tensor and V the volume. At 300 K that gives 0.46%, 0.33% and 0.41% along a, b and c. The cell then has a = 7.763, b = 7.778 and c = 16.162 Å, with α = 83.1°, β = 82.8° and γ = 89.9°, which is 1.3% larger in volume. The fractional coordinates are left as DFT's.

#### Thermal motion

An atom of mass m has U = Σ E·e·e*/(m·ω²), averaged over the mesh's wave vectors and summed over the branches, where E is a mode's energy with its zero-point part and e the atom's part of its eigenvector. These come from the learned potential's harmonic phonons, on a mesh of 8×8×4. A finite mesh misses a little of the longest waves' motion. At 300 K the distinct sites have the following, in Å², with B = 8π²U for the mean.

| Element and Wyckoff letter | x | y | z | Least U | Middle | Greatest | Mean U | B |
| --- | --- | --- | --- | --- | --- | --- | --- | --- |
| O a | 0.3330 | 0.8220 | 0.7621 | 0.0065 | 0.0074 | 0.0111 | 0.0083 | 0.66 |
| O a | 0.3298 | 0.3237 | 0.7574 | 0.0067 | 0.0068 | 0.0108 | 0.0081 | 0.64 |
| O a | 0.2429 | 0.9646 | 0.0851 | 0.0081 | 0.0141 | 0.0159 | 0.0127 | 1.00 |
| O a | 0.3363 | 0.2966 | 0.2272 | 0.0057 | 0.0147 | 0.1660 | 0.0621 | 4.90 |
| O a | 0.9952 | 0.9531 | 0.2600 | 0.0068 | 0.0109 | 0.0111 | 0.0096 | 0.76 |
| O a | 0.4536 | 0.9501 | 0.2452 | 0.0067 | 0.0112 | 0.0153 | 0.0111 | 0.87 |
| O a | 0.8424 | 0.9369 | 0.0895 | 0.0068 | 0.0132 | 0.0178 | 0.0126 | 0.99 |
| O a | 0.0761 | 0.5724 | 0.7699 | 0.0065 | 0.0079 | 0.0160 | 0.0101 | 0.80 |
| O a | 0.1704 | 0.1543 | 0.4137 | 0.0059 | 0.0076 | 0.0104 | 0.0080 | 0.63 |
| O a | 0.1691 | 0.6591 | 0.4269 | 0.0062 | 0.0067 | 0.0078 | 0.0069 | 0.54 |
| O a | 0.3757 | 0.3657 | 0.5861 | 0.0059 | 0.0076 | 0.0092 | 0.0076 | 0.60 |
| O a | 0.3727 | 0.8647 | 0.5919 | 0.0064 | 0.0068 | 0.0081 | 0.0071 | 0.56 |
| O a | 0.1246 | 0.6125 | 0.5960 | 0.0063 | 0.0074 | 0.0092 | 0.0076 | 0.60 |
| O a | 0.0369 | 0.2696 | 0.9282 | 0.0073 | 0.0302 | 0.0413 | 0.0263 | 2.07 |
| O a | 0.4239 | 0.9056 | 0.4216 | 0.0060 | 0.0071 | 0.0080 | 0.0070 | 0.56 |
| O a | 0.9141 | 0.9027 | 0.4269 | 0.0063 | 0.0071 | 0.0073 | 0.0069 | 0.54 |
| O a | 0.6225 | 0.6128 | 0.6004 | 0.0063 | 0.0074 | 0.0102 | 0.0080 | 0.63 |
| O a | 0.0394 | 0.7919 | 0.9324 | 0.0055 | 0.0266 | 0.0531 | 0.0284 | 2.24 |
| O a | 0.8298 | 0.3214 | 0.7633 | 0.0065 | 0.0074 | 0.0116 | 0.0085 | 0.67 |
| O a | 0.8270 | 0.8224 | 0.7660 | 0.0063 | 0.0078 | 0.0119 | 0.0087 | 0.69 |
| O a | 0.7134 | 0.1773 | 0.2525 | 0.0071 | 0.0083 | 0.0146 | 0.0100 | 0.79 |
| O a | 0.7123 | 0.7026 | 0.2623 | 0.0074 | 0.0081 | 0.0114 | 0.0089 | 0.71 |
| O a | 0.2337 | 0.6682 | 0.2598 | 0.0061 | 0.0087 | 0.0157 | 0.0102 | 0.80 |
| O a | 0.9625 | 0.4374 | 0.2599 | 0.0068 | 0.0079 | 0.0118 | 0.0089 | 0.70 |
| O a | 0.1746 | 0.5924 | 0.0806 | 0.0072 | 0.0123 | 0.0234 | 0.0143 | 1.13 |
| O a | 0.5770 | 0.0737 | 0.7651 | 0.0062 | 0.0080 | 0.0147 | 0.0096 | 0.76 |
| O a | 0.6702 | 0.6539 | 0.4302 | 0.0061 | 0.0069 | 0.0081 | 0.0070 | 0.56 |
| O a | 0.6718 | 0.1568 | 0.4250 | 0.0066 | 0.0068 | 0.0077 | 0.0070 | 0.56 |
| O a | 0.8768 | 0.8638 | 0.5956 | 0.0065 | 0.0067 | 0.0078 | 0.0070 | 0.55 |
| O a | 0.8766 | 0.3642 | 0.5934 | 0.0068 | 0.0070 | 0.0082 | 0.0073 | 0.58 |
| O a | 0.6252 | 0.1135 | 0.5949 | 0.0065 | 0.0069 | 0.0087 | 0.0074 | 0.58 |
| O a | 0.1258 | 0.1166 | 0.5884 | 0.0062 | 0.0067 | 0.0083 | 0.0071 | 0.56 |
| O a | 0.9202 | 0.4070 | 0.4260 | 0.0066 | 0.0067 | 0.0070 | 0.0068 | 0.53 |
| O a | 0.4262 | 0.4115 | 0.4091 | 0.0055 | 0.0088 | 0.0127 | 0.0090 | 0.71 |
| O a | 0.0838 | 0.0704 | 0.7603 | 0.0070 | 0.0071 | 0.0104 | 0.0082 | 0.65 |
| O a | 0.5795 | 0.5675 | 0.7744 | 0.0061 | 0.0099 | 0.0222 | 0.0127 | 1.01 |
| Zn a | 0.0676 | 0.3076 | 0.8050 | 0.0062 | 0.0075 | 0.0079 | 0.0072 | 0.57 |
| Zn a | 0.2275 | 0.9124 | 0.2065 | 0.0066 | 0.0078 | 0.0148 | 0.0097 | 0.77 |
| Zn a | 0.7468 | 0.9463 | 0.2064 | 0.0063 | 0.0078 | 0.0175 | 0.0106 | 0.83 |
| Zn a | 0.0690 | 0.8144 | 0.8082 | 0.0057 | 0.0072 | 0.0078 | 0.0069 | 0.54 |
| Zn a | 0.5721 | 0.8159 | 0.7919 | 0.0055 | 0.0057 | 0.0089 | 0.0067 | 0.53 |
| Zn a | 0.0417 | 0.7979 | 0.0592 | 0.0081 | 0.0102 | 0.0132 | 0.0105 | 0.83 |
| Zn a | 0.1915 | 0.4817 | 0.1914 | 0.0066 | 0.0072 | 0.0108 | 0.0082 | 0.65 |
| Zn a | 0.5711 | 0.3146 | 0.7909 | 0.0053 | 0.0061 | 0.0093 | 0.0069 | 0.55 |
| Ce a | 0.1484 | 0.3852 | 0.5059 | 0.0039 | 0.0041 | 0.0053 | 0.0044 | 0.35 |
| Ce a | 0.1445 | 0.8858 | 0.5083 | 0.0038 | 0.0039 | 0.0049 | 0.0042 | 0.33 |
| Ce a | 0.4456 | 0.6871 | 0.3416 | 0.0042 | 0.0043 | 0.0053 | 0.0046 | 0.36 |
| Ce a | 0.8558 | 0.5920 | 0.6812 | 0.0040 | 0.0042 | 0.0054 | 0.0045 | 0.36 |
| Ce a | 0.3470 | 0.5938 | 0.6801 | 0.0040 | 0.0043 | 0.0058 | 0.0047 | 0.37 |
| Ce a | 0.4497 | 0.1681 | 0.3352 | 0.0041 | 0.0050 | 0.0054 | 0.0048 | 0.38 |
| Ce a | 0.6490 | 0.8831 | 0.5118 | 0.0037 | 0.0040 | 0.0046 | 0.0041 | 0.33 |
| Ce a | 0.6489 | 0.3857 | 0.5095 | 0.0039 | 0.0041 | 0.0049 | 0.0043 | 0.34 |
| Ce a | 0.9309 | 0.1759 | 0.3391 | 0.0042 | 0.0047 | 0.0061 | 0.0050 | 0.39 |
| Ce a | 0.3502 | 0.0933 | 0.6755 | 0.0039 | 0.0041 | 0.0052 | 0.0044 | 0.35 |
| Ce a | 0.8553 | 0.0935 | 0.6795 | 0.0040 | 0.0042 | 0.0054 | 0.0045 | 0.36 |
| Ce a | 0.9439 | 0.6725 | 0.3411 | 0.0043 | 0.0044 | 0.0051 | 0.0046 | 0.36 |
| Tl a | 0.4893 | 0.1950 | 0.1041 | 0.0142 | 0.0166 | 0.0316 | 0.0208 | 1.64 |
| Tl a | 0.8158 | 0.5278 | 0.9240 | 0.0175 | 0.0280 | 0.0490 | 0.0315 | 2.49 |
| Tl a | 0.4627 | 0.7466 | 0.0587 | 0.0136 | 0.0214 | 0.0318 | 0.0223 | 1.76 |
| Tl a | 0.2614 | 0.5186 | 0.9319 | 0.0157 | 0.0170 | 0.0284 | 0.0204 | 1.61 |
| Tl a | 0.7622 | 0.4930 | 0.1608 | 0.0071 | 0.0140 | 0.0205 | 0.0139 | 1.10 |
| Tl a | 0.2828 | 0.0455 | 0.9135 | 0.0125 | 0.0155 | 0.0202 | 0.0161 | 1.27 |
| Tl a | 0.0225 | 0.2035 | 0.0889 | 0.0096 | 0.0161 | 0.0185 | 0.0147 | 1.16 |
| Tl a | 0.7964 | 0.0245 | 0.9368 | 0.0110 | 0.0171 | 0.0241 | 0.0174 | 1.37 |

| T (K) | Mean U of O | Mean U of Zn | Mean U of Ce | Mean U of Tl |
| --- | --- | --- | --- | --- |
| 0 | 0.0037 | 0.0018 | 0.0009 | 0.0018 |
| 100 | 0.0053 | 0.0033 | 0.0017 | 0.0067 |
| 200 | 0.0081 | 0.0057 | 0.0031 | 0.0131 |
| 300 | 0.0113 | 0.0083 | 0.0045 | 0.0196 |
| 400 | 0.0146 | 0.0110 | 0.0060 | 0.0261 |
| 600 | 0.0214 | 0.0164 | 0.0089 | 0.0392 |
| 900 | 0.0318 | 0.0245 | 0.0133 | 0.0587 |

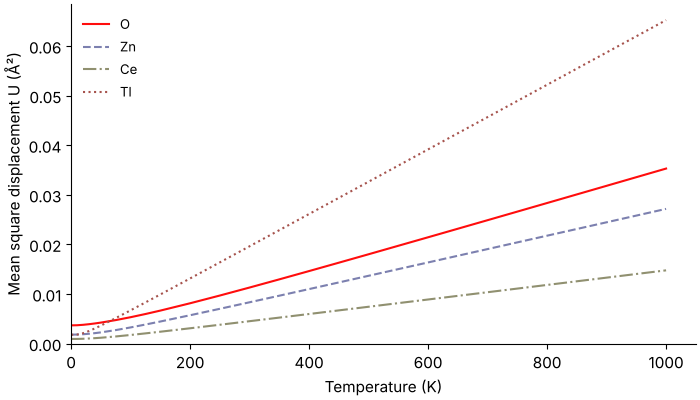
The harmonic mean square displacement along one direction in S40, averaged over directions and over each element's atoms. What remains at 0 K is zero-point motion.

#### The strongest X-ray line, worked through

For 0 2 4, d = 2.9542 Å, so 2θ = 30.23° and sin θ/λ = 0.1693 per Å. Each element's sum is over its atoms in the calculated cell of 64, and holds their phases and thermal factors.

| Element | f (electrons) | Sum, real part | Imaginary part |
| --- | --- | --- | --- |
| O | 6.15 | −2.335 | 4.042 |
| Zn | 25.40 | 1.295 | −7.062 |
| Ce | 48.28 | 3.579 | −9.778 |
| Tl | 71.31 | −0.047 | −7.285 |

Adding f times each sum gives |F| = 1161.4 electrons. The line's strength is |F|² times the number of equivalent reflections, 2, times the Lorentz and polarisation factor (1 + cos²2θ)/(sin²θ·cos θ) = 26.6. Neutrons have the same form without the factor 1 + cos²2θ.

#### Lines

From 2θ = 3.1° to 70°, 254 distinct reflections reach 1% of the strongest for X-rays or for neutrons. These are the 150 strongest. Reflections that overlap are listed apart.

| h k l | d (Å) | 2θ (°) | Equivalents | X-ray F (electrons) | X-ray strength (strongest = 100) | Neutron F (fm) | Neutron strength (strongest = 100) |
| --- | --- | --- | --- | --- | --- | --- | --- |
| 0 0 1 | 15.9183 | 5.55 | 2 | 109.2 | 28.3 | 14.0 | 11.9 |
| 0 0 2 | 7.9591 | 11.11 | 2 | 77.1 | 3.5 | 25.9 | 10.2 |
| 0 1 0 | 7.7214 | 11.45 | 2 | 28.9 | 0.5 | 14.3 | 2.9 |
| 1 0 0 | 7.7015 | 11.48 | 2 | 30.0 | 0.5 | 24.1 | 8.3 |
| 1 0 1 | 7.3028 | 12.11 | 2 | 52.4 | 1.4 | 19.5 | 4.9 |
| 0 1 1 | 7.3004 | 12.11 | 2 | 23.4 | 0.3 | 11.6 | 1.7 |
| 1 0 −1 | 6.6138 | 13.38 | 2 | 51.6 | 1.1 | 21.6 | 4.9 |
| 1 1 1 | 5.4203 | 16.34 | 2 | 81.8 | 1.8 | 7.0 | 0.3 |
| 1 1 0 | 5.4151 | 16.36 | 2 | 83.4 | 1.9 | 2.8 | 0.1 |
| 0 0 3 | 5.3061 | 16.69 | 2 | 42.4 | 0.5 | 22.6 | 3.5 |
| 1 0 −2 | 5.2160 | 16.99 | 2 | 105.1 | 2.7 | 22.1 | 3.2 |
| 0 1 −3 | 4.1465 | 21.41 | 2 | 122.0 | 2.3 | 13.6 | 0.8 |
| 1 0 −3 | 4.1330 | 21.48 | 2 | 112.7 | 1.9 | 17.7 | 1.3 |
| 0 0 4 | 3.9796 | 22.32 | 2 | 140.7 | 2.8 | 11.7 | 0.5 |
| 0 2 0 | 3.8607 | 23.02 | 2 | 212.3 | 5.9 | 8.2 | 0.2 |
| 2 0 1 | 3.8554 | 23.05 | 2 | 118.9 | 1.9 | 10.3 | 0.4 |
| 2 0 0 | 3.8508 | 23.08 | 2 | 188.4 | 4.7 | 11.0 | 0.4 |
| 1 −1 3 | 3.8240 | 23.24 | 2 | 124.1 | 2.0 | 7.5 | 0.2 |
| −1 1 3 | 3.8076 | 23.34 | 2 | 147.3 | 2.8 | 17.8 | 1.1 |
| 0 2 −1 | 3.6527 | 24.35 | 2 | 345.5 | 14.0 | 14.0 | 0.6 |
| 2 0 2 | 3.6514 | 24.36 | 2 | 274.5 | 8.8 | 2.7 | 0.0 |
| 0 2 2 | 3.6502 | 24.37 | 2 | 266.2 | 8.3 | 7.9 | 0.2 |
| 2 0 −1 | 3.6395 | 24.44 | 2 | 330.9 | 12.7 | 13.7 | 0.6 |
| 1 1 −3 | 3.4995 | 25.43 | 2 | 156.4 | 2.6 | 20.7 | 1.3 |
| 1 2 1 | 3.4738 | 25.62 | 2 | 132.5 | 1.9 | 8.8 | 0.2 |
| 1 2 0 | 3.4322 | 25.94 | 2 | 133.8 | 1.8 | 19.8 | 1.1 |
| 2 −1 1 | 3.4287 | 25.97 | 2 | 162.5 | 2.7 | 21.6 | 1.3 |
| 0 1 −4 | 3.3760 | 26.38 | 2 | 213.0 | 4.5 | 27.2 | 2.1 |
| 2 0 3 | 3.3218 | 26.82 | 2 | 150.8 | 2.2 | 14.4 | 0.6 |
| 0 2 −2 | 3.3204 | 26.83 | 2 | 158.4 | 2.4 | 19.5 | 1.0 |
| 0 2 3 | 3.3173 | 26.85 | 2 | 190.1 | 3.4 | 26.8 | 1.9 |
| 2 0 −2 | 3.3069 | 26.94 | 2 | 174.3 | 2.9 | 30.2 | 2.5 |
| 2 −1 2 | 3.2487 | 27.43 | 2 | 192.6 | 3.4 | 23.2 | 1.4 |
| 1 2 −1 | 3.2478 | 27.44 | 2 | 153.6 | 2.2 | 36.9 | 3.5 |
| −1 1 4 | 3.2158 | 27.72 | 2 | 144.6 | 1.9 | 19.1 | 0.9 |
| 0 0 5 | 3.1837 | 28.00 | 2 | 532.6 | 24.8 | 35.0 | 3.1 |
| 1 0 5 | 3.0825 | 28.94 | 2 | 149.0 | 1.8 | 27.3 | 1.7 |
| 2 −1 3 | 2.9837 | 29.92 | 2 | 184.9 | 2.6 | 21.9 | 1.1 |
| 1 2 −2 | 2.9799 | 29.96 | 2 | 107.3 | 0.9 | 28.9 | 1.8 |
| 1 1 −4 | 2.9710 | 30.05 | 2 | 167.4 | 2.1 | 22.9 | 1.1 |
| 2 0 4 | 2.9599 | 30.17 | 2 | 1125.4 | 94.3 | 127.3 | 35.1 |
| 0 2 −3 | 2.9572 | 30.20 | 2 | 1060.7 | 83.6 | 117.4 | 29.8 |
| 0 2 4 | 2.9542 | 30.23 | 2 | 1161.4 | 100.0 | 128.4 | 35.6 |
| 2 0 −3 | 2.9452 | 30.32 | 2 | 1097.1 | 88.6 | 124.0 | 33.0 |
| 0 1 −5 | 2.8260 | 31.64 | 2 | 263.9 | 4.7 | 42.7 | 3.6 |
| 2 2 1 | 2.7489 | 32.55 | 2 | 1084.1 | 74.3 | 19.7 | 0.7 |
| 2 −2 0 | 2.7456 | 32.59 | 2 | 1069.8 | 72.2 | 2.8 | 0.0 |
| 2 2 2 | 2.7101 | 33.03 | 2 | 215.1 | 2.8 | 130.6 | 31.2 |
| 2 −2 1 | 2.7076 | 33.06 | 2 | 142.8 | 1.2 | 115.8 | 24.5 |
| 2 2 0 | 2.7076 | 33.06 | 2 | 204.1 | 2.5 | 123.3 | 27.8 |
| −2 2 1 | 2.7037 | 33.11 | 2 | 256.0 | 4.0 | 112.7 | 23.1 |
| 0 0 6 | 2.6530 | 33.76 | 2 | 51.0 | 0.2 | 172.8 | 52.4 |
| 2 0 5 | 2.6212 | 34.18 | 2 | 312.7 | 5.6 | 36.6 | 2.3 |
| 0 2 −4 | 2.6181 | 34.22 | 2 | 268.7 | 4.1 | 32.1 | 1.8 |
| 0 2 5 | 2.6154 | 34.26 | 2 | 430.6 | 10.5 | 58.3 | 5.8 |
| 1 0 6 | 2.6117 | 34.31 | 2 | 130.1 | 1.0 | 49.3 | 4.1 |
| 2 0 −4 | 2.6080 | 34.36 | 2 | 362.3 | 7.4 | 51.3 | 4.5 |
| 2 2 3 | 2.6006 | 34.46 | 2 | 146.2 | 1.2 | 42.4 | 3.0 |
| 2 −2 2 | 2.5990 | 34.48 | 2 | 82.2 | 0.4 | 33.8 | 1.9 |
| 2 2 −1 | 2.5961 | 34.52 | 2 | 99.1 | 0.5 | 42.8 | 3.1 |
| −2 2 2 | 2.5921 | 34.58 | 2 | 171.7 | 1.6 | 54.8 | 5.1 |
| 3 0 1 | 2.5862 | 34.66 | 2 | 227.3 | 2.8 | 29.1 | 1.4 |
| 0 3 0 | 2.5738 | 34.83 | 2 | 204.6 | 2.3 | 25.1 | 1.0 |
| 3 0 2 | 2.5384 | 35.33 | 2 | 194.2 | 2.0 | 27.6 | 1.2 |
| 0 3 −1 | 2.4940 | 35.98 | 2 | 224.7 | 2.6 | 35.7 | 2.0 |
| 3 0 3 | 2.4343 | 36.90 | 2 | 134.1 | 0.9 | 34.4 | 1.8 |
| 0 1 −6 | 2.4212 | 37.10 | 2 | 272.8 | 3.5 | 34.6 | 1.8 |
| 0 3 −2 | 2.3670 | 37.98 | 2 | 240.5 | 2.6 | 41.2 | 2.4 |
| 2 1 6 | 2.2892 | 39.33 | 2 | 217.9 | 2.0 | 25.5 | 0.9 |
| 1 −2 5 | 2.2884 | 39.34 | 2 | 143.3 | 0.9 | 36.2 | 1.7 |
| 0 0 7 | 2.2740 | 39.60 | 2 | 704.4 | 20.4 | 82.5 | 8.9 |
| 2 2 5 | 2.2648 | 39.77 | 2 | 133.1 | 0.7 | 45.8 | 2.7 |
| 2 −2 4 | 2.2645 | 39.77 | 2 | 213.2 | 1.9 | 56.5 | 4.2 |
| 2 2 −3 | 2.2588 | 39.88 | 2 | 198.8 | 1.6 | 43.4 | 2.4 |
| −2 2 4 | 2.2554 | 39.94 | 2 | 132.3 | 0.7 | 38.4 | 1.9 |
| 3 2 1 | 2.1541 | 41.91 | 2 | 158.6 | 0.9 | 45.0 | 2.4 |
| 3 2 0 | 2.1241 | 42.53 | 2 | 122.6 | 0.5 | 42.9 | 2.1 |
| 0 1 −7 | 2.1136 | 42.75 | 2 | 227.6 | 1.8 | 39.9 | 1.8 |
| 2 −2 5 | 2.0837 | 43.39 | 2 | 582.0 | 11.4 | 134.9 | 20.3 |
| 2 2 6 | 2.0836 | 43.39 | 2 | 547.0 | 10.0 | 142.0 | 22.5 |
| 2 2 −4 | 2.0777 | 43.52 | 2 | 665.0 | 14.7 | 156.1 | 27.1 |
| −2 2 5 | 2.0748 | 43.59 | 2 | 635.5 | 13.4 | 160.4 | 28.5 |
| −2 1 6 | 2.0486 | 44.17 | 2 | 176.6 | 1.0 | 40.7 | 1.8 |
| 0 0 8 | 1.9898 | 45.55 | 2 | 392.6 | 4.6 | 57.2 | 3.4 |
| 0 4 1 | 1.9444 | 46.68 | 2 | 1176.6 | 39.4 | 318.9 | 100.0 |
| 4 0 1 | 1.9408 | 46.77 | 2 | 1164.8 | 38.4 | 316.6 | 98.2 |
| 0 4 0 | 1.9303 | 47.04 | 2 | 54.4 | 0.1 | 65.3 | 4.1 |
| 0 4 2 | 1.9299 | 47.05 | 2 | 144.4 | 0.6 | 53.0 | 2.7 |
| 4 0 2 | 1.9277 | 47.11 | 2 | 116.7 | 0.4 | 79.5 | 6.1 |
| 2 −2 6 | 1.9120 | 47.52 | 2 | 407.8 | 4.5 | 180.8 | 31.2 |
| 2 2 7 | 1.9117 | 47.52 | 2 | 370.0 | 3.7 | 161.6 | 24.9 |
| 2 2 −5 | 1.9063 | 47.67 | 2 | 338.2 | 3.1 | 156.7 | 23.3 |
| −2 2 6 | 1.9038 | 47.73 | 2 | 322.1 | 2.8 | 167.5 | 26.6 |
| 0 1 −8 | 1.8732 | 48.56 | 2 | 196.6 | 1.0 | 45.6 | 1.9 |
| 2 −3 4 | 1.8707 | 48.63 | 2 | 256.7 | 1.7 | 43.1 | 1.7 |
| 3 2 6 | 1.8159 | 50.20 | 2 | 224.5 | 1.2 | 51.1 | 2.3 |
| 2 −3 5 | 1.7594 | 51.93 | 2 | 288.7 | 1.9 | 50.3 | 2.1 |
| 2 −2 7 | 1.7551 | 52.07 | 2 | 605.1 | 8.1 | 155.3 | 19.7 |
| 2 2 8 | 1.7547 | 52.08 | 2 | 732.5 | 11.9 | 186.4 | 28.4 |
| 2 2 −6 | 1.7498 | 52.24 | 2 | 641.3 | 9.1 | 169.6 | 23.4 |
| −2 2 7 | 1.7476 | 52.31 | 2 | 706.7 | 11.0 | 155.4 | 19.6 |
| 2 4 0 | 1.7161 | 53.34 | 2 | 332.5 | 2.3 | 25.4 | 0.5 |
| 4 2 0 | 1.7135 | 53.43 | 2 | 311.3 | 2.0 | 22.7 | 0.4 |
| 2 0 9 | 1.6900 | 54.23 | 2 | 609.4 | 7.5 | 50.9 | 2.0 |
| 0 2 −8 | 1.6880 | 54.30 | 2 | 596.5 | 7.2 | 48.1 | 1.8 |
| 0 2 9 | 1.6866 | 54.35 | 2 | 629.5 | 8.0 | 55.0 | 2.3 |
| 2 0 −8 | 1.6834 | 54.46 | 2 | 619.2 | 7.7 | 42.7 | 1.4 |
| 4 0 6 | 1.6609 | 55.26 | 2 | 368.7 | 2.6 | 50.9 | 1.9 |
| 0 4 −4 | 1.6602 | 55.29 | 2 | 454.0 | 4.0 | 60.6 | 2.7 |
| 0 4 6 | 1.6586 | 55.34 | 2 | 352.4 | 2.4 | 53.8 | 2.1 |
| 4 0 −4 | 1.6534 | 55.53 | 2 | 464.7 | 4.1 | 57.8 | 2.5 |
| 2 −3 6 | 1.6480 | 55.73 | 2 | 290.6 | 1.6 | 66.8 | 3.3 |
| 2 4 5 | 1.6253 | 56.58 | 2 | 885.9 | 14.4 | 122.8 | 10.8 |
| 4 2 5 | 1.6252 | 56.58 | 2 | 852.9 | 13.4 | 113.8 | 9.3 |
| 2 −4 3 | 1.6250 | 56.59 | 2 | 749.5 | 10.3 | 111.8 | 9.0 |
| 4 −2 4 | 1.6243 | 56.62 | 2 | 797.2 | 11.7 | 122.4 | 10.7 |
| 2 4 −2 | 1.6239 | 56.64 | 2 | 730.9 | 9.8 | 92.5 | 6.1 |
| −2 4 4 | 1.6215 | 56.73 | 2 | 874.8 | 14.0 | 131.9 | 12.4 |
| 4 2 −2 | 1.6208 | 56.75 | 2 | 751.4 | 10.3 | 101.6 | 7.4 |
| −4 2 3 | 1.6190 | 56.82 | 2 | 816.5 | 12.1 | 121.8 | 10.6 |
| 2 −2 8 | 1.6145 | 56.99 | 2 | 283.9 | 1.5 | 80.7 | 4.6 |
| 2 2 9 | 1.6140 | 57.01 | 2 | 426.2 | 3.3 | 115.1 | 9.4 |
| 2 2 −7 | 1.6097 | 57.18 | 2 | 293.0 | 1.5 | 98.0 | 6.8 |
| −2 2 8 | 1.6079 | 57.25 | 2 | 454.6 | 3.7 | 120.6 | 10.2 |
| 4 0 7 | 1.5702 | 58.76 | 2 | 162.9 | 0.4 | 134.3 | 12.2 |
| 0 4 −5 | 1.5691 | 58.80 | 2 | 202.5 | 0.7 | 138.2 | 12.9 |
| 0 4 7 | 1.5675 | 58.87 | 2 | 148.3 | 0.4 | 138.9 | 13.0 |
| 4 0 −5 | 1.5627 | 59.07 | 2 | 118.7 | 0.2 | 141.0 | 13.3 |
| 2 4 6 | 1.5617 | 59.11 | 2 | 319.9 | 1.7 | 54.5 | 2.0 |
| −2 4 5 | 1.5577 | 59.28 | 2 | 360.6 | 2.1 | 59.0 | 2.3 |
| 3 1 −7 | 1.5428 | 59.91 | 2 | 289.4 | 1.4 | 54.9 | 2.0 |
| 0 3 −8 | 1.4899 | 62.26 | 2 | 182.9 | 0.5 | 56.9 | 2.0 |
| 2 −2 9 | 1.4898 | 62.27 | 2 | 258.6 | 1.0 | 54.1 | 1.8 |
| 2 −1 10 | 1.4803 | 62.72 | 2 | 238.3 | 0.8 | 54.4 | 1.8 |
| 4 0 8 | 1.4800 | 62.73 | 2 | 497.1 | 3.6 | 46.3 | 1.3 |
| 0 4 −6 | 1.4786 | 62.79 | 2 | 421.3 | 2.6 | 22.5 | 0.3 |
| 0 4 8 | 1.4771 | 62.87 | 2 | 612.1 | 5.4 | 77.0 | 3.6 |
| 4 0 −6 | 1.4726 | 63.08 | 2 | 520.8 | 3.9 | 57.8 | 2.0 |
| 0 0 11 | 1.4471 | 64.32 | 2 | 251.3 | 0.9 | 104.3 | 6.4 |
| 4 0 9 | 1.3929 | 67.15 | 2 | 251.5 | 0.8 | 61.6 | 2.1 |
| 1 0 −11 | 1.3908 | 67.26 | 2 | 157.0 | 0.3 | 59.4 | 2.0 |
| 0 4 9 | 1.3900 | 67.31 | 2 | 431.5 | 2.3 | 73.6 | 3.0 |
| 0 5 −4 | 1.3846 | 67.60 | 2 | 207.2 | 0.5 | 56.2 | 1.7 |
| 2 −2 10 | 1.3797 | 67.88 | 2 | 190.4 | 0.4 | 62.7 | 2.2 |
| 2 2 11 | 1.3792 | 67.90 | 2 | 176.9 | 0.4 | 59.7 | 1.9 |
| 2 2 −9 | 1.3758 | 68.09 | 2 | 209.7 | 0.5 | 61.4 | 2.1 |
| 4 4 2 | 1.3745 | 68.17 | 2 | 868.8 | 9.2 | 298.9 | 48.7 |
| 4 −4 0 | 1.3728 | 68.27 | 2 | 876.1 | 9.3 | 291.4 | 46.2 |
| 4 4 3 | 1.3697 | 68.44 | 2 | 174.0 | 0.4 | 70.0 | 2.7 |
| 4 −4 1 | 1.3682 | 68.52 | 2 | 164.9 | 0.3 | 100.0 | 5.4 |

### Limits

As a test, six supercells were drawn from the harmonic phonons' own distribution of displacements, with zero-point motion. This is the rms force that the harmonic constants miss in them, as a share of the whole, at the first of 100, 300 and 600 K where it passes 40%. The test's supercell is smaller than the phonons', and has harmonic constants of its own. A large share need not shift an element's mean frequency much.

| T (K) | All atoms of S40 | O | Zn | Ce | Tl |
| --- | --- | --- | --- | --- | --- |
| 300 | 36% | 34% | 42% | 28% | 62% |
| 600 | 49% | 48% | 54% | 39% | 73% |

Texture, absorption, anomalous scattering and diffuse scattering are left out. With the force constants interpolated between the supercell's own wave vectors, S40 has imaginary modes down to 1.00i THz, which are left out of any sum that meets them. At q = (1/5, −2/5, 2/5) in the conventional cell's reciprocal axes, interpolation gives 1.00i THz, and a supercell that holds that wave vector gives 0.97i THz. So the structure may distort when cold, and values that hang on the lowest modes are unsure. In S40 49% of the rms force at 600 K isn't harmonic, so its values at that temperature and above are rough. For Tl in S40 62% of the rms force isn't harmonic at 300 K, so that element's motion is rough from there. No separate long-range electric term is added to the phonons, so the splitting of longitudinal from transverse optical modes is missing at Γ and rough near it.

## Local structure and the atoms' vibrations of polymorph S40

The phonons here are calculated in the learned interatomic potential that was used for the structure search.

Total scattering and X-ray absorption fine structure see distances between atoms, blurred by vibration. Neighbours tend to move together, so the blur is less than their separate motions would give. For two atoms joined by the unit vector d, the mean square relative displacement is σ² = d·U₁·d + d·U₂·d − 2⟨(d·u₁)(d·u₂)⟩, where U is an atom's own mean square displacement and the last term is summed over all the phonons with their phases.

### Polymorph S40

The phonons are the learned potential's, from a supercell of 2560 atoms and a mesh of 8×8×4 wave vectors. Distances are those of its static structure, with no thermal expansion.

#### Near contacts

Each row is a set of contacts that symmetry makes equal, in the first shell of its two elements. Two elements are listed if their shortest distance is within 1.25 times the larger of their nearest-neighbour distances. A shell ends at the widest gap in their distances that begins within 1.35 times the shortest. σ² is in Å². The last column is the share of the two atoms' separate motion at 300 K that their moving together removes.

| Pair | Length (Å) | In the primitive cell | σ² at 20 K | σ² at 100 K | σ² at 200 K | σ² at 300 K | σ² at 450 K | σ² at 600 K | Correlation |
| --- | --- | --- | --- | --- | --- | --- | --- | --- | --- |
| Zn–O | 1.911 | 1 | 0.0025 | 0.0026 | 0.0029 | 0.0034 | 0.0043 | 0.0054 | 76% |
| Zn–O | 1.922 | 1 | 0.0026 | 0.0027 | 0.0030 | 0.0035 | 0.0044 | 0.0055 | 75% |
| Zn–O | 1.931 | 1 | 0.0029 | 0.0029 | 0.0033 | 0.0039 | 0.0051 | 0.0065 | 82% |
| Zn–O | 1.940 | 1 | 0.0028 | 0.0029 | 0.0033 | 0.0039 | 0.0051 | 0.0064 | 77% |
| Zn–O | 1.941 | 1 | 0.0029 | 0.0030 | 0.0034 | 0.0041 | 0.0054 | 0.0068 | 82% |
| Zn–O | 1.948 | 1 | 0.0029 | 0.0031 | 0.0037 | 0.0046 | 0.0061 | 0.0078 | 62% |
| Zn–O | 1.950 | 1 | 0.0029 | 0.0030 | 0.0033 | 0.0039 | 0.0051 | 0.0064 | 74% |
| Zn–O | 1.955 | 1 | 0.0029 | 0.0030 | 0.0033 | 0.0040 | 0.0052 | 0.0065 | 71% |
| Zn–O | 1.960 | 1 | 0.0030 | 0.0032 | 0.0039 | 0.0049 | 0.0066 | 0.0084 | 59% |
| Zn–O | 1.965 | 1 | 0.0029 | 0.0030 | 0.0035 | 0.0043 | 0.0056 | 0.0071 | 75% |
| Zn–O | 1.966 | 1 | 0.0030 | 0.0031 | 0.0036 | 0.0044 | 0.0058 | 0.0074 | 74% |
| Zn–O | 1.967 | 1 | 0.0031 | 0.0033 | 0.0041 | 0.0051 | 0.0069 | 0.0088 | 61% |
| Zn–O | 1.969 | 1 | 0.0030 | 0.0031 | 0.0035 | 0.0043 | 0.0056 | 0.0071 | 76% |
| Zn–O | 1.971 | 1 | 0.0030 | 0.0033 | 0.0040 | 0.0051 | 0.0069 | 0.0088 | 58% |
| Zn–O | 1.973 | 1 | 0.0031 | 0.0031 | 0.0035 | 0.0042 | 0.0055 | 0.0069 | 70% |
| Zn–O | 1.977 | 1 | 0.0032 | 0.0035 | 0.0043 | 0.0054 | 0.0073 | 0.0093 | 58% |
| Zn–O | 1.981 | 1 | 0.0029 | 0.0030 | 0.0035 | 0.0043 | 0.0056 | 0.0071 | 63% |
| Zn–O | 1.986 | 1 | 0.0032 | 0.0035 | 0.0043 | 0.0055 | 0.0075 | 0.0096 | 56% |
| Zn–O | 1.988 | 1 | 0.0033 | 0.0035 | 0.0044 | 0.0055 | 0.0075 | 0.0096 | 59% |
| Zn–O | 1.993 | 1 | 0.0032 | 0.0034 | 0.0042 | 0.0052 | 0.0070 | 0.0089 | 74% |
| Zn–O | 2.006 | 1 | 0.0035 | 0.0038 | 0.0048 | 0.0062 | 0.0085 | 0.0109 | 55% |
| Zn–O | 2.007 | 1 | 0.0035 | 0.0037 | 0.0046 | 0.0058 | 0.0079 | 0.0101 | 67% |
| Zn–O | 2.031 | 1 | 0.0034 | 0.0037 | 0.0046 | 0.0059 | 0.0081 | 0.0104 | 57% |
| Zn–O | 2.042 | 1 | 0.0035 | 0.0038 | 0.0049 | 0.0062 | 0.0085 | 0.0110 | 56% |
| Zn–O | 2.043 | 1 | 0.0034 | 0.0039 | 0.0050 | 0.0065 | 0.0090 | 0.0116 | 54% |
| Zn–O | 2.043 | 1 | 0.0036 | 0.0039 | 0.0049 | 0.0064 | 0.0087 | 0.0113 | 57% |
| Zn–O | 2.045 | 1 | 0.0036 | 0.0039 | 0.0050 | 0.0064 | 0.0088 | 0.0114 | 57% |
| Zn–O | 2.052 | 1 | 0.0036 | 0.0040 | 0.0050 | 0.0065 | 0.0089 | 0.0115 | 57% |
| Zn–O | 2.052 | 1 | 0.0042 | 0.0050 | 0.0069 | 0.0092 | 0.0130 | 0.0170 | 51% |
| Zn–O | 2.061 | 1 | 0.0037 | 0.0041 | 0.0054 | 0.0070 | 0.0097 | 0.0126 | 49% |
| Zn–O | 2.073 | 1 | 0.0039 | 0.0043 | 0.0058 | 0.0076 | 0.0106 | 0.0137 | 47% |
| Zn–O | 2.075 | 1 | 0.0039 | 0.0044 | 0.0059 | 0.0077 | 0.0108 | 0.0140 | 47% |
| Zn–O | 2.121 | 1 | 0.0050 | 0.0056 | 0.0077 | 0.0104 | 0.0148 | 0.0193 | 60% |
| Zn–O | 2.207 | 1 | 0.0060 | 0.0083 | 0.0132 | 0.0186 | 0.0271 | 0.0358 | 32% |
| Zn–O | 2.225 | 1 | 0.0070 | 0.0126 | 0.0219 | 0.0317 | 0.0468 | 0.0620 | −11% |
| Ce–O | 2.177 | 1 | 0.0028 | 0.0032 | 0.0041 | 0.0052 | 0.0072 | 0.0092 | 59% |
| Ce–O | 2.218 | 1 | 0.0030 | 0.0031 | 0.0038 | 0.0047 | 0.0063 | 0.0081 | 59% |
| Ce–O | 2.232 | 1 | 0.0031 | 0.0033 | 0.0041 | 0.0053 | 0.0072 | 0.0093 | 55% |
| Ce–O | 2.250 | 1 | 0.0034 | 0.0036 | 0.0046 | 0.0059 | 0.0081 | 0.0105 | 53% |
| Ce–O | 2.251 | 1 | 0.0034 | 0.0036 | 0.0046 | 0.0059 | 0.0081 | 0.0105 | 47% |
| Ce–O | 2.252 | 1 | 0.0033 | 0.0035 | 0.0044 | 0.0057 | 0.0078 | 0.0101 | 57% |
| Ce–O | 2.257 | 1 | 0.0034 | 0.0038 | 0.0048 | 0.0062 | 0.0086 | 0.0111 | 55% |
| Ce–O | 2.268 | 1 | 0.0035 | 0.0038 | 0.0050 | 0.0066 | 0.0091 | 0.0118 | 49% |
| Ce–O | 2.268 | 1 | 0.0034 | 0.0037 | 0.0046 | 0.0060 | 0.0082 | 0.0106 | 51% |
| Ce–O | 2.271 | 1 | 0.0034 | 0.0037 | 0.0047 | 0.0061 | 0.0085 | 0.0110 | 43% |
| Ce–O | 2.272 | 1 | 0.0036 | 0.0039 | 0.0051 | 0.0067 | 0.0093 | 0.0120 | 48% |
| Ce–O | 2.278 | 1 | 0.0034 | 0.0037 | 0.0047 | 0.0060 | 0.0083 | 0.0108 | 44% |
| Ce–O | 2.281 | 1 | 0.0035 | 0.0038 | 0.0050 | 0.0065 | 0.0090 | 0.0117 | 40% |
| Ce–O | 2.287 | 1 | 0.0033 | 0.0036 | 0.0045 | 0.0058 | 0.0079 | 0.0102 | 43% |
| Ce–O | 2.289 | 1 | 0.0034 | 0.0037 | 0.0047 | 0.0061 | 0.0084 | 0.0109 | 42% |
| Ce–O | 2.291 | 1 | 0.0035 | 0.0038 | 0.0049 | 0.0063 | 0.0087 | 0.0113 | 40% |
| Ce–O | 2.293 | 1 | 0.0038 | 0.0043 | 0.0058 | 0.0077 | 0.0108 | 0.0140 | 43% |
| Ce–O | 2.293 | 1 | 0.0038 | 0.0043 | 0.0057 | 0.0075 | 0.0105 | 0.0136 | 42% |
| Ce–O | 2.294 | 1 | 0.0036 | 0.0039 | 0.0050 | 0.0065 | 0.0091 | 0.0118 | 46% |
| Ce–O | 2.295 | 1 | 0.0033 | 0.0036 | 0.0045 | 0.0059 | 0.0081 | 0.0104 | 48% |
| Ce–O | 2.298 | 1 | 0.0038 | 0.0044 | 0.0060 | 0.0080 | 0.0113 | 0.0147 | 42% |
| Ce–O | 2.298 | 1 | 0.0038 | 0.0042 | 0.0056 | 0.0074 | 0.0104 | 0.0135 | 42% |
| Ce–O | 2.301 | 1 | 0.0036 | 0.0039 | 0.0051 | 0.0067 | 0.0093 | 0.0120 | 41% |
| Ce–O | 2.303 | 1 | 0.0036 | 0.0040 | 0.0053 | 0.0070 | 0.0098 | 0.0127 | 41% |
| Ce–O | 2.308 | 1 | 0.0036 | 0.0040 | 0.0052 | 0.0068 | 0.0095 | 0.0123 | 39% |
| Ce–O | 2.309 | 1 | 0.0036 | 0.0039 | 0.0051 | 0.0066 | 0.0092 | 0.0119 | 38% |
| Ce–O | 2.310 | 1 | 0.0037 | 0.0040 | 0.0052 | 0.0068 | 0.0095 | 0.0124 | 43% |
| Ce–O | 2.310 | 1 | 0.0037 | 0.0040 | 0.0053 | 0.0069 | 0.0096 | 0.0125 | 41% |
| Ce–O | 2.310 | 1 | 0.0039 | 0.0044 | 0.0059 | 0.0079 | 0.0111 | 0.0144 | 42% |
| Ce–O | 2.310 | 1 | 0.0038 | 0.0041 | 0.0054 | 0.0071 | 0.0100 | 0.0129 | 44% |
| Ce–O | 2.311 | 1 | 0.0038 | 0.0043 | 0.0057 | 0.0076 | 0.0107 | 0.0139 | 34% |
| Ce–O | 2.313 | 1 | 0.0037 | 0.0041 | 0.0053 | 0.0070 | 0.0098 | 0.0127 | 38% |
| Ce–O | 2.314 | 1 | 0.0035 | 0.0039 | 0.0050 | 0.0065 | 0.0090 | 0.0117 | 39% |
| Ce–O | 2.316 | 1 | 0.0036 | 0.0040 | 0.0052 | 0.0068 | 0.0095 | 0.0123 | 43% |
| Ce–O | 2.319 | 1 | 0.0036 | 0.0040 | 0.0052 | 0.0068 | 0.0095 | 0.0124 | 40% |
| Ce–O | 2.321 | 1 | 0.0037 | 0.0041 | 0.0054 | 0.0070 | 0.0098 | 0.0128 | 35% |
| Ce–O | 2.322 | 1 | 0.0040 | 0.0045 | 0.0061 | 0.0082 | 0.0115 | 0.0150 | 40% |
| Ce–O | 2.322 | 1 | 0.0037 | 0.0041 | 0.0053 | 0.0070 | 0.0098 | 0.0127 | 36% |
| Ce–O | 2.323 | 1 | 0.0037 | 0.0041 | 0.0054 | 0.0071 | 0.0099 | 0.0129 | 40% |
| Ce–O | 2.325 | 1 | 0.0037 | 0.0042 | 0.0056 | 0.0074 | 0.0103 | 0.0134 | 39% |
| Ce–O | 2.326 | 1 | 0.0037 | 0.0041 | 0.0054 | 0.0071 | 0.0099 | 0.0128 | 36% |
| Ce–O | 2.326 | 1 | 0.0038 | 0.0041 | 0.0054 | 0.0071 | 0.0100 | 0.0130 | 35% |
| Ce–O | 2.328 | 1 | 0.0037 | 0.0040 | 0.0053 | 0.0069 | 0.0097 | 0.0126 | 39% |
| Ce–O | 2.331 | 1 | 0.0036 | 0.0039 | 0.0050 | 0.0066 | 0.0092 | 0.0119 | 40% |
| Ce–O | 2.332 | 1 | 0.0038 | 0.0042 | 0.0056 | 0.0074 | 0.0104 | 0.0136 | 35% |
| Ce–O | 2.334 | 1 | 0.0040 | 0.0048 | 0.0067 | 0.0090 | 0.0128 | 0.0167 | 39% |
| Ce–O | 2.334 | 1 | 0.0042 | 0.0048 | 0.0067 | 0.0090 | 0.0127 | 0.0166 | 37% |
| Ce–O | 2.337 | 1 | 0.0037 | 0.0041 | 0.0054 | 0.0071 | 0.0100 | 0.0129 | 37% |
| Ce–O | 2.337 | 1 | 0.0041 | 0.0046 | 0.0062 | 0.0083 | 0.0117 | 0.0152 | 38% |
| Ce–O | 2.339 | 1 | 0.0040 | 0.0044 | 0.0059 | 0.0079 | 0.0111 | 0.0145 | 40% |
| Ce–O | 2.341 | 1 | 0.0038 | 0.0042 | 0.0056 | 0.0074 | 0.0104 | 0.0135 | 36% |
| Ce–O | 2.342 | 1 | 0.0037 | 0.0040 | 0.0053 | 0.0069 | 0.0096 | 0.0125 | 44% |
| Ce–O | 2.343 | 1 | 0.0038 | 0.0042 | 0.0056 | 0.0074 | 0.0104 | 0.0135 | 37% |
| Ce–O | 2.343 | 1 | 0.0037 | 0.0040 | 0.0053 | 0.0069 | 0.0097 | 0.0126 | 38% |
| Ce–O | 2.345 | 1 | 0.0041 | 0.0047 | 0.0065 | 0.0087 | 0.0124 | 0.0161 | 30% |
| Ce–O | 2.352 | 1 | 0.0038 | 0.0042 | 0.0056 | 0.0074 | 0.0103 | 0.0134 | 36% |
| Ce–O | 2.352 | 1 | 0.0038 | 0.0042 | 0.0056 | 0.0074 | 0.0103 | 0.0134 | 35% |
| Ce–O | 2.354 | 1 | 0.0041 | 0.0048 | 0.0067 | 0.0090 | 0.0128 | 0.0167 | 33% |
| Ce–O | 2.355 | 1 | 0.0046 | 0.0056 | 0.0082 | 0.0113 | 0.0162 | 0.0213 | 33% |
| Ce–O | 2.357 | 1 | 0.0041 | 0.0047 | 0.0065 | 0.0088 | 0.0125 | 0.0163 | 30% |
| Ce–O | 2.358 | 1 | 0.0040 | 0.0046 | 0.0063 | 0.0084 | 0.0118 | 0.0154 | 30% |
| Ce–O | 2.358 | 1 | 0.0038 | 0.0043 | 0.0057 | 0.0076 | 0.0107 | 0.0139 | 35% |
| Ce–O | 2.360 | 1 | 0.0040 | 0.0044 | 0.0060 | 0.0080 | 0.0113 | 0.0148 | 32% |
| Ce–O | 2.364 | 1 | 0.0037 | 0.0041 | 0.0054 | 0.0071 | 0.0100 | 0.0130 | 39% |
| Ce–O | 2.365 | 1 | 0.0038 | 0.0043 | 0.0057 | 0.0076 | 0.0106 | 0.0138 | 34% |
| Ce–O | 2.365 | 1 | 0.0038 | 0.0042 | 0.0056 | 0.0075 | 0.0105 | 0.0136 | 36% |
| Ce–O | 2.369 | 1 | 0.0040 | 0.0046 | 0.0062 | 0.0083 | 0.0118 | 0.0154 | 32% |
| Ce–O | 2.371 | 1 | 0.0044 | 0.0053 | 0.0075 | 0.0102 | 0.0146 | 0.0191 | 33% |
| Ce–O | 2.371 | 1 | 0.0037 | 0.0041 | 0.0055 | 0.0072 | 0.0101 | 0.0132 | 37% |
| Ce–O | 2.372 | 1 | 0.0046 | 0.0053 | 0.0076 | 0.0104 | 0.0149 | 0.0195 | 32% |
| Ce–O | 2.377 | 1 | 0.0044 | 0.0049 | 0.0069 | 0.0093 | 0.0132 | 0.0172 | 34% |
| Ce–O | 2.377 | 1 | 0.0038 | 0.0042 | 0.0056 | 0.0074 | 0.0104 | 0.0135 | 34% |
| Ce–O | 2.379 | 1 | 0.0039 | 0.0044 | 0.0060 | 0.0081 | 0.0114 | 0.0148 | 34% |
| Ce–O | 2.380 | 1 | 0.0039 | 0.0044 | 0.0060 | 0.0080 | 0.0113 | 0.0148 | 34% |
| Ce–O | 2.384 | 1 | 0.0042 | 0.0049 | 0.0068 | 0.0092 | 0.0130 | 0.0170 | 29% |
| Ce–O | 2.385 | 1 | 0.0043 | 0.0050 | 0.0072 | 0.0097 | 0.0139 | 0.0181 | 24% |
| Ce–O | 2.385 | 1 | 0.0042 | 0.0048 | 0.0068 | 0.0091 | 0.0130 | 0.0169 | 28% |
| Ce–O | 2.385 | 1 | 0.0039 | 0.0045 | 0.0062 | 0.0083 | 0.0117 | 0.0152 | 30% |
| Ce–O | 2.387 | 1 | 0.0039 | 0.0044 | 0.0059 | 0.0078 | 0.0110 | 0.0143 | 33% |
| Ce–O | 2.387 | 1 | 0.0040 | 0.0046 | 0.0063 | 0.0085 | 0.0120 | 0.0157 | 29% |
| Ce–O | 2.389 | 1 | 0.0038 | 0.0043 | 0.0058 | 0.0076 | 0.0107 | 0.0140 | 33% |
| Ce–O | 2.397 | 1 | 0.0046 | 0.0055 | 0.0079 | 0.0108 | 0.0154 | 0.0202 | 30% |
| Ce–O | 2.399 | 1 | 0.0043 | 0.0051 | 0.0073 | 0.0100 | 0.0142 | 0.0186 | 23% |
| Ce–O | 2.405 | 1 | 0.0043 | 0.0049 | 0.0069 | 0.0093 | 0.0133 | 0.0173 | 28% |
| Ce–O | 2.405 | 1 | 0.0042 | 0.0048 | 0.0066 | 0.0089 | 0.0127 | 0.0166 | 29% |
| Ce–O | 2.406 | 1 | 0.0049 | 0.0058 | 0.0085 | 0.0118 | 0.0169 | 0.0222 | 29% |
| Ce–O | 2.408 | 1 | 0.0039 | 0.0044 | 0.0058 | 0.0077 | 0.0109 | 0.0141 | 33% |
| Ce–O | 2.418 | 1 | 0.0051 | 0.0066 | 0.0101 | 0.0141 | 0.0204 | 0.0269 | 25% |
| Ce–O | 2.451 | 1 | 0.0048 | 0.0057 | 0.0083 | 0.0114 | 0.0164 | 0.0215 | 17% |
| Ce–O | 2.451 | 1 | 0.0058 | 0.0076 | 0.0119 | 0.0168 | 0.0245 | 0.0323 | 21% |
| Ce–O | 2.465 | 1 | 0.0045 | 0.0054 | 0.0077 | 0.0106 | 0.0151 | 0.0198 | 21% |
| Ce–O | 2.487 | 1 | 0.0052 | 0.0065 | 0.0097 | 0.0135 | 0.0195 | 0.0256 | 14% |
| Ce–O | 2.515 | 1 | 0.0050 | 0.0061 | 0.0091 | 0.0126 | 0.0182 | 0.0239 | 14% |
| Tl–O | 2.328 | 1 | 0.0036 | 0.0041 | 0.0055 | 0.0072 | 0.0102 | 0.0132 | 60% |
| Tl–O | 2.348 | 1 | 0.0041 | 0.0047 | 0.0065 | 0.0087 | 0.0124 | 0.0162 | 72% |
| Tl–O | 2.407 | 1 | 0.0045 | 0.0055 | 0.0078 | 0.0107 | 0.0154 | 0.0202 | 64% |
| Tl–O | 2.410 | 1 | 0.0042 | 0.0053 | 0.0078 | 0.0107 | 0.0154 | 0.0202 | 49% |
| Tl–O | 2.436 | 1 | 0.0054 | 0.0069 | 0.0106 | 0.0148 | 0.0215 | 0.0283 | 65% |
| Tl–O | 2.438 | 1 | 0.0050 | 0.0059 | 0.0085 | 0.0118 | 0.0169 | 0.0222 | 62% |
| Tl–O | 2.484 | 1 | 0.0042 | 0.0062 | 0.0096 | 0.0135 | 0.0195 | 0.0257 | 42% |
| Tl–O | 2.488 | 1 | 0.0044 | 0.0066 | 0.0105 | 0.0148 | 0.0215 | 0.0283 | 45% |
| Tl–O | 2.504 | 1 | 0.0048 | 0.0063 | 0.0095 | 0.0132 | 0.0191 | 0.0251 | 56% |
| Tl–O | 2.548 | 1 | 0.0075 | 0.0115 | 0.0194 | 0.0281 | 0.0414 | 0.0548 | 43% |
| Tl–O | 2.548 | 1 | 0.0079 | 0.0125 | 0.0214 | 0.0310 | 0.0457 | 0.0606 | 44% |
| Tl–O | 2.571 | 1 | 0.0083 | 0.0136 | 0.0236 | 0.0344 | 0.0508 | 0.0674 | 29% |
| Tl–O | 2.575 | 1 | 0.0091 | 0.0183 | 0.0329 | 0.0483 | 0.0718 | 0.0953 | 13% |
| Tl–O | 2.588 | 1 | 0.0045 | 0.0076 | 0.0125 | 0.0178 | 0.0260 | 0.0343 | 22% |
| Tl–O | 2.621 | 1 | 0.0058 | 0.0098 | 0.0166 | 0.0238 | 0.0350 | 0.0464 | 19% |
| Tl–O | 2.651 | 1 | 0.0059 | 0.0105 | 0.0178 | 0.0257 | 0.0378 | 0.0500 | 19% |
| Tl–O | 2.664 | 1 | 0.0116 | 0.0256 | 0.0475 | 0.0702 | 0.1046 | 0.1391 | 7% |
| Tl–O | 2.676 | 1 | 0.0105 | 0.0204 | 0.0372 | 0.0547 | 0.0813 | 0.1080 | 15% |
| Tl–O | 2.691 | 1 | 0.0100 | 0.0206 | 0.0375 | 0.0552 | 0.0820 | 0.1090 | 4% |
| Tl–O | 2.738 | 1 | 0.0048 | 0.0083 | 0.0141 | 0.0201 | 0.0295 | 0.0390 | 14% |
| Tl–O | 2.756 | 1 | 0.0108 | 0.0232 | 0.0427 | 0.0629 | 0.0936 | 0.1244 | −6% |
| Tl–O | 2.811 | 1 | 0.0069 | 0.0142 | 0.0254 | 0.0370 | 0.0548 | 0.0727 | −3% |

Where a shell is narrow, a measurement sees its thermal σ² and the static variance of its lengths added together. By kind, and split at any gap of over 0.2 Å, these are:

| Pair | Contacts in the primitive cell | Mean length (Å) | Static variance (Å²) | Thermal σ² at 20 K (Å²) | At 300 K | Range of lengths (Å) | Range of σ² at 300 K |
| --- | --- | --- | --- | --- | --- | --- | --- |
| Zn–O | 35 | 2.008 | 0.0050 | 0.0035 | 0.0066 | 1.911 to 2.225 | 0.0034 to 0.0317 |
| Ce–O | 93 | 2.338 | 0.0032 | 0.0039 | 0.0079 | 2.177 to 2.515 | 0.0047 to 0.0168 |
| Tl–O | 22 | 2.558 | 0.0171 | 0.0065 | 0.0279 | 2.328 to 2.811 | 0.0072 to 0.0702 |

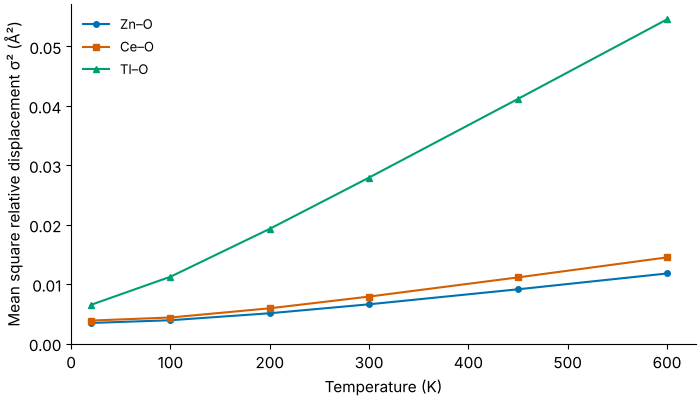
The mean σ² of each kind of near contact in S40. A stiff bond has a small value that rises slowly.

#### Pair distribution

Every pair within 13.5 Å adds a Gaussian of variance σ² at its distance. With ρᵢⱼ(r) the pairs of two elements per Å and per atom, each counted from both of its atoms, ρ the atoms per Å³ and w an element's weight, G(r) = Σ wᵢ·wⱼ·ρᵢⱼ(r)/(⟨w⟩²·r) − 4πr·ρ. Here ρ = 1/14.661. For X-rays w is taken as the atomic number, and for neutrons it is the natural element's scattering length in pymatgen's table. At 300 K, in 1/Å²:

| r (Å) | X-rays | neutrons |
| --- | --- | --- |
| 1.20 | −1.03 | −1.03 |
| 1.30 | −1.11 | −1.11 |
| 1.40 | −1.20 | −1.20 |
| 1.50 | −1.29 | −1.29 |
| 1.60 | −1.37 | −1.37 |
| 1.70 | −1.46 | −1.45 |
| 1.80 | −1.50 | −1.40 |
| 1.90 | −1.19 | −0.18 |
| 2.00 | −1.05 | 0.44 |
| 2.10 | −1.33 | −0.59 |
| 2.20 | −0.54 | 0.24 |
| 2.30 | 0.88 | 2.31 |
| 2.40 | 0.35 | 1.64 |
| 2.50 | −1.04 | −0.12 |
| 2.60 | −1.62 | 0.34 |
| 2.70 | −1.75 | 1.82 |
| 2.80 | −1.99 | 0.40 |
| 2.90 | −2.15 | −1.39 |
| 3.00 | −1.87 | −1.61 |
| 3.10 | −0.95 | −1.11 |
| 3.20 | 0.75 | −0.30 |
| 3.30 | 2.13 | 0.22 |
| 3.40 | 1.91 | −0.02 |
| 3.50 | 1.18 | −0.42 |
| 3.60 | 1.16 | −0.16 |
| 3.70 | 3.57 | 1.22 |
| 3.80 | 8.62 | 2.99 |
| 3.90 | 5.77 | 2.04 |
| 4.00 | 0.51 | −0.30 |
| 4.10 | −1.05 | −1.53 |
| 4.20 | −1.55 | −1.60 |
| 4.30 | −1.26 | −0.46 |
| 4.40 | −0.11 | 1.61 |
| 4.50 | 0.46 | 2.86 |
| 4.60 | −0.86 | 1.65 |
| 4.70 | −2.18 | −0.12 |
| 4.80 | −2.59 | −1.18 |
| 4.90 | −2.65 | −1.74 |
| 5.00 | −2.63 | −2.02 |
| 5.10 | −2.50 | −2.12 |
| 5.20 | −2.01 | −1.91 |
| 5.30 | −0.60 | −1.07 |
| 5.40 | 1.27 | 0.02 |
| 5.50 | 0.79 | −0.28 |
| 5.60 | −0.71 | −1.16 |
| 5.70 | −0.74 | −0.70 |
| 5.80 | 0.05 | 0.94 |
| 5.90 | 0.41 | 2.36 |
| 6.00 | −0.29 | 2.52 |
| 6.10 | −1.07 | 1.47 |
| 6.20 | −1.08 | −0.17 |
| 6.30 | −0.19 | −0.97 |
| 6.40 | 0.99 | −0.55 |
| 6.50 | 3.13 | 0.81 |
| 6.60 | 6.23 | 2.22 |
| 6.70 | 5.21 | 1.77 |
| 6.80 | 1.76 | 0.27 |
| 6.90 | 0.82 | 0.07 |
| 7.00 | 1.37 | 0.92 |
| 7.10 | 0.87 | 0.47 |
| 7.20 | −0.92 | −1.37 |
| 7.30 | −2.37 | −2.47 |
| 7.40 | −3.01 | −2.56 |
| 7.50 | −2.63 | −2.07 |
| 7.60 | −1.02 | −1.20 |
| 7.70 | −0.16 | −0.76 |
| 7.80 | −1.72 | −0.92 |
| 7.90 | −2.24 | 0.12 |
| 8.00 | −1.76 | 2.05 |

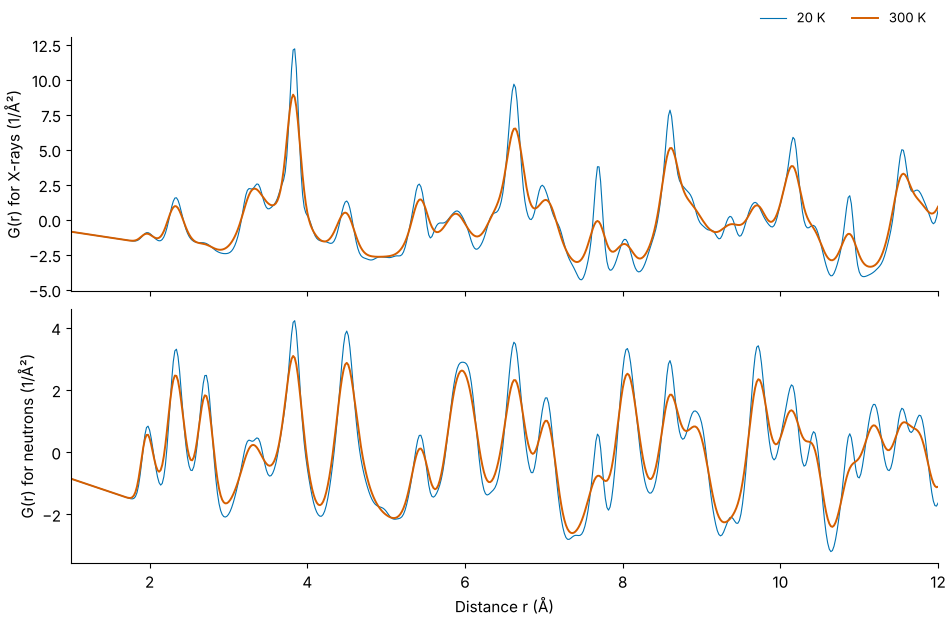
The reduced pair distribution function of S40 at 20 and 300 K, weighted for X-rays and for neutrons. The peaks' widths come from harmonic vibration alone, with no instrument's blur.

#### Kinetic energies and isotopes

An atom's kinetic energy K is half of its share of every mode's energy, and its mean force constant is its mass times its mean square angular frequency. K exceeds the classical 3kT/2 by an amount that, when hot, goes as the force constant over the mass, so among one element's sites the stiffest draws the heavy isotopes most. Modes too soft to count elsewhere are given their classical energy here. For a nominal isotope one unit heavier than the element's mean mass m, whether or not it has one, ln β = (K/kT − 3/2)/(m + 1), to first order in the mass. For the first site below at 300 K that is (50.525/25.852 − 1.5)/(16.00 + 1) = 26.73×10⁻³. Between two phases at equilibrium the difference of their 1000 ln β is the vibrational part of the fractionation, per thousand. In the heaviest elements the nucleus's size matters more.

| Element | Atoms | Nearest neighbour (Å) | K at 20 K (meV) | K at 300 K | K at 600 K | Force constant (N/m) | 1000 ln β at 300 K | At 600 K |
| --- | --- | --- | --- | --- | --- | --- | --- | --- |
| O | 1 | 1.977 | 36.104 | 50.525 | 83.806 | 162 | 26.73 | 7.11 |
| O | 1 | 2.006 | 36.239 | 50.515 | 83.792 | 162 | 26.71 | 7.09 |
| O | 1 | 1.950 | 30.621 | 47.286 | 82.005 | 115 | 19.36 | 5.06 |
| O | 1 | 1.911 | 30.426 | 49.091 | 83.122 | 145 | 23.47 | 6.33 |
| O | 1 | 1.940 | 34.909 | 49.969 | 83.513 | 155 | 25.47 | 6.78 |
| O | 1 | 1.966 | 33.914 | 49.392 | 83.186 | 146 | 24.15 | 6.41 |
| O | 1 | 1.941 | 33.497 | 49.118 | 83.029 | 142 | 23.53 | 6.23 |
| O | 1 | 2.042 | 34.676 | 49.691 | 83.342 | 150 | 24.83 | 6.58 |
| O | 1 | 2.310 | 33.343 | 48.693 | 82.778 | 135 | 22.56 | 5.94 |
| O | 1 | 2.287 | 36.799 | 50.590 | 83.816 | 162 | 26.88 | 7.12 |
| O | 1 | 2.271 | 35.118 | 49.740 | 83.353 | 150 | 24.95 | 6.60 |
| O | 1 | 2.322 | 35.947 | 50.147 | 83.572 | 156 | 25.87 | 6.84 |
| O | 1 | 2.303 | 35.481 | 49.913 | 83.445 | 152 | 25.34 | 6.70 |
| O | 1 | 1.973 | 23.933 | 44.775 | 80.689 | 81 | 13.65 | 3.56 |
| O | 1 | 2.218 | 37.278 | 50.886 | 83.979 | 166 | 27.55 | 7.31 |
| O | 1 | 2.289 | 36.272 | 50.359 | 83.694 | 159 | 26.35 | 6.98 |
| O | 1 | 2.325 | 34.871 | 49.584 | 83.263 | 148 | 24.59 | 6.49 |
| O | 1 | 1.981 | 25.501 | 46.114 | 81.455 | 101 | 16.69 | 4.44 |
| O | 1 | 1.988 | 36.644 | 50.885 | 84.011 | 168 | 27.55 | 7.34 |
| O | 1 | 1.967 | 35.755 | 50.438 | 83.769 | 161 | 26.53 | 7.07 |
| O | 1 | 2.052 | 33.086 | 48.571 | 82.708 | 133 | 22.28 | 5.86 |
| O | 1 | 2.007 | 34.808 | 49.493 | 83.207 | 146 | 24.38 | 6.43 |
| O | 1 | 1.965 | 38.085 | 51.832 | 84.548 | 182 | 29.70 | 7.96 |
| O | 1 | 1.969 | 36.552 | 50.519 | 83.781 | 161 | 26.72 | 7.08 |
| O | 1 | 1.922 | 34.236 | 49.829 | 83.449 | 153 | 25.15 | 6.70 |
| O | 1 | 1.960 | 35.437 | 50.576 | 83.882 | 165 | 26.85 | 7.20 |
| O | 1 | 2.278 | 36.550 | 50.510 | 83.776 | 161 | 26.70 | 7.08 |
| O | 1 | 2.252 | 36.484 | 50.404 | 83.711 | 159 | 26.46 | 7.00 |
| O | 1 | 2.313 | 36.244 | 50.321 | 83.668 | 158 | 26.27 | 6.95 |
| O | 1 | 2.311 | 35.222 | 49.789 | 83.379 | 151 | 25.06 | 6.63 |
| O | 1 | 2.328 | 35.621 | 49.984 | 83.482 | 153 | 25.50 | 6.74 |
| O | 1 | 2.308 | 36.163 | 50.254 | 83.629 | 157 | 26.11 | 6.91 |
| O | 1 | 2.291 | 37.083 | 50.781 | 83.924 | 165 | 27.31 | 7.24 |
| O | 1 | 2.251 | 32.651 | 48.487 | 82.679 | 133 | 22.09 | 5.83 |
| O | 1 | 2.043 | 36.363 | 50.502 | 83.778 | 161 | 26.68 | 7.08 |
| O | 1 | 1.948 | 33.913 | 50.124 | 83.668 | 159 | 25.82 | 6.95 |
| Zn | 1 | 1.973 | 17.537 | 41.876 | 79.146 | 166 | 1.81 | 0.46 |
| Zn | 1 | 1.940 | 17.743 | 42.317 | 79.391 | 193 | 2.06 | 0.53 |
| Zn | 1 | 1.955 | 15.548 | 41.400 | 78.902 | 141 | 1.53 | 0.39 |
| Zn | 1 | 1.981 | 17.406 | 41.770 | 79.089 | 160 | 1.74 | 0.45 |
| Zn | 1 | 1.967 | 17.763 | 42.126 | 79.288 | 182 | 1.95 | 0.50 |
| Zn | 1 | 1.931 | 16.507 | 41.838 | 79.141 | 166 | 1.78 | 0.46 |
| Zn | 1 | 1.911 | 18.540 | 42.521 | 79.502 | 205 | 2.18 | 0.57 |
| Zn | 1 | 1.948 | 17.708 | 42.131 | 79.292 | 182 | 1.95 | 0.51 |
| Ce | 1 | 2.281 | 14.798 | 41.059 | 78.723 | 262 | 0.63 | 0.16 |
| Ce | 1 | 2.287 | 15.308 | 41.172 | 78.781 | 274 | 0.66 | 0.17 |
| Ce | 1 | 2.218 | 15.626 | 41.349 | 78.874 | 295 | 0.70 | 0.18 |
| Ce | 1 | 2.310 | 15.052 | 41.140 | 78.764 | 271 | 0.65 | 0.17 |
| Ce | 1 | 2.272 | 14.914 | 41.114 | 78.751 | 268 | 0.64 | 0.16 |
| Ce | 1 | 2.177 | 15.622 | 41.326 | 78.861 | 292 | 0.70 | 0.18 |
| Ce | 1 | 2.289 | 15.476 | 41.212 | 78.801 | 279 | 0.67 | 0.17 |
| Ce | 1 | 2.271 | 15.154 | 41.146 | 78.768 | 271 | 0.65 | 0.17 |
| Ce | 1 | 2.250 | 15.053 | 41.169 | 78.780 | 274 | 0.66 | 0.17 |
| Ce | 1 | 2.294 | 15.299 | 41.207 | 78.799 | 278 | 0.67 | 0.17 |
| Ce | 1 | 2.298 | 15.060 | 41.143 | 78.766 | 271 | 0.65 | 0.17 |
| Ce | 1 | 2.293 | 14.797 | 41.044 | 78.715 | 259 | 0.62 | 0.16 |
| Tl | 1 | 2.348 | 5.558 | 39.127 | 77.732 | 57 | 0.07 | 0.02 |
| Tl | 1 | 2.575 | 4.695 | 38.994 | 77.665 | 35 | 0.04 | 0.01 |
| Tl | 1 | 2.407 | 5.608 | 39.127 | 77.732 | 57 | 0.07 | 0.02 |
| Tl | 1 | 2.488 | 5.570 | 39.097 | 77.717 | 52 | 0.06 | 0.02 |
| Tl | 1 | 2.328 | 6.658 | 39.258 | 77.798 | 79 | 0.09 | 0.02 |
| Tl | 1 | 2.548 | 5.718 | 39.099 | 77.718 | 53 | 0.06 | 0.02 |
| Tl | 1 | 2.438 | 6.539 | 39.225 | 77.781 | 73 | 0.08 | 0.02 |
| Tl | 1 | 2.484 | 5.656 | 39.094 | 77.715 | 52 | 0.06 | 0.01 |

### Limits

As a test, six supercells were drawn from the harmonic phonons' own distribution of displacements, with zero-point motion. This is the rms force that the harmonic constants miss in them, as a share of the whole, at the first of 100, 300 and 600 K where it passes 40%. The test's supercell is smaller than the phonons', and has harmonic constants of its own. A large share need not shift an element's mean frequency much.

| T (K) | All atoms of S40 | O | Zn | Ce | Tl |
| --- | --- | --- | --- | --- | --- |
| 300 | 36% | 34% | 42% | 28% | 62% |
| 600 | 49% | 48% | 54% | 39% | 73% |

The motion is harmonic, so the peaks are symmetric. These values have no error bar of their own. With the force constants interpolated between the supercell's own wave vectors, S40 has imaginary modes down to 1.00i THz, which are left out of any sum that meets them. At q = (1/5, −2/5, 2/5) in the conventional cell's reciprocal axes, interpolation gives 1.00i THz, and a supercell that holds that wave vector gives 0.97i THz. So the structure may distort when cold, and values that hang on the lowest modes are unsure. In S40 49% of the rms force at 600 K isn't harmonic, so its values at that temperature and above are rough. For Tl in S40 62% of the rms force isn't harmonic at 300 K, so that element's motion is rough from there. No separate long-range electric term is added to the phonons, so the splitting of longitudinal from transverse optical modes is missing at Γ and rough near it.

## Optical properties of Ce3Tl2Zn2O9 in polymorph S40

It is one ordered structure, in space group P1.

#### Set-up

The cell has 64 atoms, and these vectors in Å, which fix the axes x, y and z and all fractional coordinates: a₁ = (7.7276, 0.0000, 0.0000); a₂ = (0.0106, 7.7521, 0.0000); a₃ = (2.0640, 1.9238, 15.8464). The ground state is that of r²SCAN+rVV10 in VASP, at 600 eV on a 2×2×1 mesh, with 576 valence electrons.

```
       N       E                     dE             d eps       ncg     rms          rms(c)
DAV:   1    -0.123501209810E+04   -0.12350E+04   -0.39906E+01  4848   0.599E+01    0.310E+01
DAV:   2    -0.123060815845E+04    0.44039E+01   -0.19001E+01  4720   0.274E+01    0.321E+01
DAV:   3    -0.122954830732E+04    0.10599E+01   -0.44189E+00  5296   0.806E+00    0.234E+01
DAV:   4    -0.122813221290E+04    0.14161E+01   -0.26836E+00  5528   0.757E+00    0.134E+01
DAV:   5    -0.122764431145E+04    0.48790E+00   -0.22335E+00  5704   0.912E+00    0.102E+01
DAV:   6    -0.122769938487E+04   -0.55073E-01   -0.11975E+00  5400   0.418E+00    0.693E+00
DAV:   7    -0.122769776083E+04    0.16240E-02   -0.23726E-01  5168   0.283E+00    0.626E+00
DAV:   8    -0.122763153993E+04    0.66221E-01   -0.10521E-01  4592   0.283E+00    0.393E+00
DAV:   9    -0.122759278027E+04    0.38760E-01   -0.58646E-01  5392   0.561E+00    0.416E+00
DAV:  10    -0.122759216260E+04    0.61767E-03   -0.14756E-01  5096   0.160E+00    0.176E+00
DAV:  11    -0.122758037608E+04    0.11787E-01   -0.40853E-02  5192   0.960E-01    0.959E-01
DAV:  12    -0.122757913748E+04    0.12386E-02   -0.11839E-02  5272   0.102E+00    0.733E-01
DAV:  13    -0.122757709613E+04    0.20413E-02   -0.49073E-03  5272   0.633E-01    0.573E-01
DAV:  14    -0.122757689939E+04    0.19674E-03   -0.68229E-03  5400   0.369E-01    0.524E-01
DAV:  15    -0.122757661131E+04    0.28808E-03   -0.14099E-03  5056   0.270E-01    0.304E-01
DAV:  16    -0.122757655602E+04    0.55288E-04   -0.12075E-03  5368   0.201E-01    0.353E-01
DAV:  17    -0.122757652353E+04    0.32494E-04   -0.68195E-04  4968   0.138E-01    0.303E-01
DAV:  18    -0.122757652034E+04    0.31897E-05   -0.27818E-04  3952   0.927E-02    0.287E-01
DAV:  19    -0.122757652231E+04   -0.19721E-05   -0.10002E-04  2720   0.106E-01
   1 F= -.12275765E+04 E0= -.12275765E+04  d E =-.459443E-48
```

Its density was then held while many empty bands were found on other meshes. ε₂ is the sum of the squared dipoles of all the vertical transitions at each energy, broadened by Gaussians of 0.1 eV, since tetrahedra need too much memory in so large a cell. This treats electrons and holes as independent, so it has no excitons, no local fields and no transitions that need a phonon. These are the optical run's main settings.

```
ENCUT = 600
NBANDS = 555
ISMEAR = 0
SIGMA = 0.1
METAGGA = R2SCAN
LUSE_VDW = True
BPARAM = 11.95
CPARAM = 0.0093
ICHARG = 11
LOPTICS = True
OMEGAMAX = 120
NEDOS = 12001
CSHIFT = 1e-06
```

#### Convergence

On the 2×2×1 mesh VASP's real part begins with the static tensor:

```
  frequency dependent      REAL DIELECTRIC FUNCTION (independent particle, no local field effects) density-density
     E(ev)        X           Y           Z
    0.000000    7.229293    7.249588    6.672006
```

On the 3×3×2 mesh VASP's real part begins with the static tensor:

```
  frequency dependent      REAL DIELECTRIC FUNCTION (independent particle, no local field effects) density-density
     E(ev)        X           Y           Z
    0.000000    7.071359    7.086087    6.642521
```

| Mesh | Distinct points | Bands | Complete to (eV) | Least direct gap (eV) | ε₁(0) along x | Along y | Along z | Mean |
| --- | --- | --- | --- | --- | --- | --- | --- | --- |
| 2×2×1 | 4 | 560 | 17.72 | 0.630 | 7.225 | 7.246 | 6.670 | 7.047 |
| 3×3×2 | 10 | 560 | 17.87 | 0.629 | 7.068 | 7.083 | 6.640 | 6.931 |

A run is complete up to its top band's lowest level, measured from the valence top. VASP rounds the number of bands up to suit its processors, so two meshes can have unlike numbers. The finer mesh is the one used from here on. As a check, the static limit was also summed directly from the dipoles at the mesh's points, as ε = 1 + (8π e²/V) Σ w r²/ΔE, where r² is the squared dipole as a mean over x, y and z, with e² = 14.400 eV Å, V = 949.28 Å³ and w each point's weight with its spins. That gives 6.931, against 6.933 from VASP. Up to 15 eV, where both runs are complete, this sum is 6.683 on the coarser mesh and 6.566 on the finer. The table shows how this sum and the oscillator strengths build up with the transitions' energy.

| Up to (eV) | ε₁(0) so far | Electrons' worth of strength |
| --- | --- | --- |
| 1 | 1.012 | 0.01 |
| 2 | 1.410 | 0.78 |
| 3 | 2.608 | 6.36 |
| 4 | 3.661 | 15.05 |
| 5 | 4.381 | 24.97 |
| 6 | 4.862 | 34.87 |
| 7 | 5.133 | 42.73 |
| 8 | 5.408 | 53.36 |
| 10 | 5.914 | 81.71 |
| 12 | 6.314 | 114.49 |
| 14 | 6.516 | 137.49 |
| 16 | 6.608 | 151.57 |
| 18 | 6.677 | 165.27 |
| 20 | 6.738 | 180.39 |
| 22 | 6.791 | 196.41 |
| 24 | 6.841 | 214.54 |
| 26 | 6.883 | 232.97 |
| 28 | 6.913 | 247.44 |
| 30 | 6.923 | 253.38 |
| all | 6.931 | 258.81 |

A complete set of bands would give about the cell's 576 electrons, so 317 are missing, all in transitions above 17.87 eV. One electron's strength at the energy ΔE adds (4π e² ħ²/mV)/ΔE² = 1.45 eV²/ΔE² to the static permittivity. So the permittivity here is too low, by at most 317 × 1.45/17.87² = 1.44, and by less as far as those transitions lie higher.

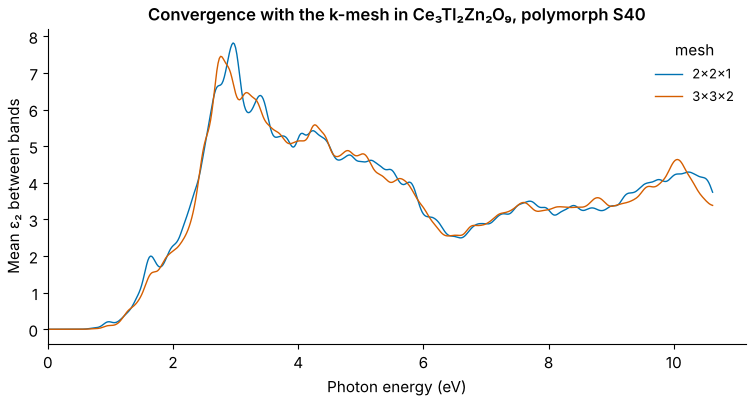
The mean ε₂ of transitions between bands on each k-mesh, as calculated, with no shift and no further smoothing.

#### The gap

The band edges were sought on the finer mesh and in a further run at the held density, at Γ and at the band edges' own points. These are VASP's levels in eV round the gap, where the edges and the least direct gap lie.

```
 k-point     1 :       0.0000    0.0000    0.5000
  band No.  band energies     occupation
    287       4.3949      2.00000
    288       4.9901      2.00000
    289       5.6189      0.00000
    290       5.6256      0.00000
```

So r²SCAN+rVV10 has the valence top at (0, 0, 0.5) and the conduction bottom at (0, 0, 0.5), and its gap is 5.6189 − 4.9901 = 0.629 eV. The least direct gap is 0.629 eV, at (0, 0, 0.5).

A semilocal functional tends to make gaps too narrow, so the levels were calculated again in the hybrid HSE06. A gap needs fewer k-points than a spectrum does. It was run at 500 eV on a 2×2×1 mesh, with the band edges' own points added at no weight where the mesh lacks them. r²SCAN was run first with the same settings and no rVV10, to give the starting orbitals and a gap to compare with.

```
 k-point     1 :       0.0000    0.0000    0.0000
  band No.  band energies     occupation
    287       4.4148      2.00000
    288       5.0071      2.00000
    289       5.6416      0.00000
    290       5.6473      0.00000
 k-point     5 :       0.0000    0.0000    0.5000
  band No.  band energies     occupation
    287       4.4147      2.00000
    288       5.0070      2.00000
    289       5.6405      0.00000
    290       5.6470      0.00000
```

Its gap is 5.6405 − 5.0071 = 0.633 eV, and its least direct gap among these few points 0.633 eV. The hybrid then took these settings and cycles.

```
ENCUT = 500
NBANDS = 384
GGA = PE
LHFCALC = True
HFSCREEN = 0.20787
PRECFOCK = Fast
```

```
       N       E                     dE             d eps       ncg     rms          rms(c)
DAV:   1    -0.526337772686E+03   -0.52634E+03   -0.99462E+00  6672   0.403E+01    0.321E+01
DAV:   2    -0.524806228349E+03    0.15315E+01   -0.48115E+00  5888   0.838E+00    0.368E+01
DAV:   3    -0.524758702594E+03    0.47526E-01   -0.16787E+00  6400   0.535E+00    0.483E+01
DAV:   4    -0.524800112252E+03   -0.41410E-01   -0.40343E-01  6608   0.243E+00    0.495E+01
DAV:   5    -0.524747236343E+03    0.52876E-01   -0.24295E-01  6288   0.183E+00    0.375E+01
DAV:   6    -0.524763711132E+03   -0.16475E-01   -0.10207E-01  6688   0.856E-01    0.256E+01
DAV:   7    -0.524760812603E+03    0.28985E-02   -0.84209E-03  3824   0.475E-01    0.192E+01
DAV:   8    -0.524761092525E+03   -0.27992E-03   -0.35878E-03  3632   0.243E-01
   1 F= -.52476109E+03 E0= -.52476109E+03  d E =-.265432E-93
```

These are its levels at every point that was run.

```
 k-point     1 :       0.0000    0.0000    0.0000
  band No.  band energies     occupation
    287       4.0948      2.00000
    288       4.3404      2.00000
    289       6.2177      0.00000
    290       6.2939      0.00000
 k-point     2 :       0.5000    0.0000    0.0000
  band No.  band energies     occupation
    287       4.0825      2.00000
    288       4.4652      2.00000
    289       6.3373      0.00000
    290       6.3557      0.00000
 k-point     3 :       0.0000    0.5000    0.0000
  band No.  band energies     occupation
    287       3.8542      2.00000
    288       4.3619      2.00000
    289       6.3390      0.00000
    290       6.3650      0.00000
 k-point     4 :       0.5000    0.5000    0.0000
  band No.  band energies     occupation
    287       3.6747      2.00000
    288       4.0449      2.00000
    289       6.3637      0.00000
    290       6.3738      0.00000
 k-point     5 :       0.0000    0.0000    0.5000
  band No.  band energies     occupation
    287       4.0952      2.00000
    288       4.3404      2.00000
    289       6.2195      0.00000
    290       6.2916      0.00000
```

The valence top lies at (0.5, 0, 0) and the conduction bottom at Γ, so the gap is 6.2177 − 4.4652 = 1.752 eV. Among these points the least direct gap is 1.872 eV, at (0.5, 0, 0). At the same settings the hybrid thus changes the gap by +1.119 eV. Those settings, with no rVV10, a lower cutoff and fewer points, take the gap from r²SCAN+rVV10's 0.629 to 0.633 eV, which no error bar here covers. Against the gap of the spectrum's own bands, HSE06's lies 1.7525 − 0.6288 = 1.1237 eV higher. Moving all their empty levels up by that puts their least direct gap at 0.629 + 1.124 = 1.75 eV.

For an error bar both were run again on a 1×1×1 mesh. First r²SCAN, then HSE06:

```
 k-point     1 :       0.0000    0.0000    0.0000
  band No.  band energies     occupation
    287       4.4902      2.00000
    288       5.0027      2.00000
    289       5.6538      0.00000
    290       5.6593      0.00000
 k-point     2 :       0.0000    0.0000    0.5000
  band No.  band energies     occupation
    287       4.4905      2.00000
    288       5.0026      2.00000
    289       5.6526      0.00000
    290       5.6590      0.00000
```

```
 k-point     1 :       0.0000    0.0000    0.0000
  band No.  band energies     occupation
    287       4.1237      2.00000
    288       4.3114      2.00000
    289       6.2885      0.00000
    290       6.3255      0.00000
 k-point     2 :       0.0000    0.0000    0.5000
  band No.  band energies     occupation
    287       4.0798      2.00000
    288       4.2669      2.00000
    289       6.2878      0.00000
    290       6.3245      0.00000
```

Here the gaps are 5.6526 − 5.0027 = 0.650 eV and 6.2878 − 4.3114 = 1.976 eV, so the hybrid's change is +1.326 eV. HSE06's gaps on the two meshes differ by |1.7525 − 1.9764| = 0.2239 eV.

Heavy atoms' orbitals make up part of the band edges, so r²SCAN was also run with spinors and spin–orbit coupling, self-consistently on a 2×2×1 mesh with the band edges' own points added. Without the coupling it gave edges that are already printed above. These are the edges with it, where each level holds one electron.

```
 k-point     1 :       0.0000    0.0000    0.0000
  band No.  band energies     occupation
    573       4.3902      1.00000
    574       4.3902      1.00000
    575       5.0030      1.00000
    576       5.0030      1.00000
    577       5.5138      0.00000
    578       5.5138      0.00000
    579       5.5396      0.00000
    580       5.5396      0.00000
```

The gap goes from 5.6405 − 5.0071 = 0.633 eV to 5.5138 − 5.0030 = 0.511 eV, a change of -0.123 eV. Added to HSE06's gap, that gives 1.63 eV. The spectrum below leaves the coupling out.

#### Which transitions are allowed

A transition's oscillator strength along an axis is f = ΔE |r|² / (ħ²/2m), with r the dipole between its two states, read from VASP's file WAVEDER. It is added up over degenerate levels, for one spin. ħ²/2m is 3.810 eV Å². Here and below, physical constants are CODATA's. V1 is the highest filled band and C1 the lowest empty one. Here a transition counts as allowed if f reaches 0.05 along some axis, as forbidden if it stays under 0.001, and as weak in between. These are the lowest at the points of the further run, among those from at most the 11 highest filled bands to at most the 7 lowest empty ones, with r²SCAN+rVV10's own energies.

At (0, 0, 0.5):

| ΔE (eV) | From | To | r² along x, y, z (Å²) | f along x | f along y | f along z | Kind |
| --- | --- | --- | --- | --- | --- | --- | --- |
| 0.629 | V1 (O p 71% and Zn d 27%) | C1 (Ce f 99%) | 0.0001, 0.0012, 0.0000 | 0.0000 | 0.0002 | 0.0000 | forbidden |
| 0.636 | V1 (O p 71% and Zn d 27%) | C2 (Ce f 99%) | 0.0001, 0.0010, 0.0000 | 0.0000 | 0.0002 | 0.0000 | forbidden |
| 0.650 | V1 (O p 71% and Zn d 27%) | C3 (Ce f 99%) | 0.0000, 0.0001, 0.0031 | 0.0000 | 0.0000 | 0.0005 | forbidden |
| 0.695 | V1 (O p 71% and Zn d 27%) | C4 (Ce f 96%) | 0.0007, 0.0001, 0.0008 | 0.0001 | 0.0000 | 0.0001 | forbidden |
| 0.712 | V1 (O p 71% and Zn d 27%) | C5 (Ce f 96%) | 0.0000, 0.0005, 0.0033 | 0.0000 | 0.0001 | 0.0006 | forbidden |
| 0.737 | V1 (O p 71% and Zn d 27%) | C6 (Ce f 100%) | 0.0065, 0.0053, 0.0001 | 0.0013 | 0.0010 | 0.0000 | weak |
| 0.740 | V1 (O p 71% and Zn d 27%) | C7 (Ce f 100%) | 0.0017, 0.0204, 0.0000 | 0.0003 | 0.0040 | 0.0000 | weak |
| 1.224 | V2 (O p 63% and Tl s 23%) | C1 (Ce f 99%) | 0.0173, 0.0005, 0.0018 | 0.0056 | 0.0002 | 0.0006 | weak |
| 1.231 | V2 (O p 63% and Tl s 23%) | C2 (Ce f 99%) | 0.0290, 0.0001, 0.0095 | 0.0094 | 0.0001 | 0.0031 | weak |
| 1.245 | V2 (O p 63% and Tl s 23%) | C3 (Ce f 99%) | 0.0126, 0.0000, 0.0034 | 0.0041 | 0.0000 | 0.0011 | weak |
| 1.290 | V2 (O p 63% and Tl s 23%) | C4 (Ce f 96%) | 0.2127, 0.0003, 0.0531 | 0.0720 | 0.0001 | 0.0180 | allowed |
| 1.307 | V2 (O p 63% and Tl s 23%) | C5 (Ce f 96%) | 0.1054, 0.0123, 0.0090 | 0.0362 | 0.0042 | 0.0031 | weak |

At Γ:

| ΔE (eV) | From | To | r² along x, y, z (Å²) | f along x | f along y | f along z | Kind |
| --- | --- | --- | --- | --- | --- | --- | --- |
| 0.630 | V1 (O p 71% and Zn d 27%) | C1 (Ce f 99%) | 0.0002, 0.0017, 0.0000 | 0.0000 | 0.0003 | 0.0000 | forbidden |
| 0.636 | V1 (O p 71% and Zn d 27%) | C2 (Ce f 99%) | 0.0004, 0.0007, 0.0000 | 0.0001 | 0.0001 | 0.0000 | forbidden |
| 0.650 | V1 (O p 71% and Zn d 27%) | C3 (Ce f 99%) | 0.0000, 0.0000, 0.0027 | 0.0000 | 0.0000 | 0.0005 | forbidden |
| 0.693 | V1 (O p 71% and Zn d 27%) | C4 (Ce f 96%) | 0.0005, 0.0000, 0.0014 | 0.0001 | 0.0000 | 0.0003 | forbidden |
| 0.717 | V1 (O p 71% and Zn d 27%) | C5 (Ce f 96%) | 0.0000, 0.0004, 0.0040 | 0.0000 | 0.0001 | 0.0007 | forbidden |
| 0.737 | V1 (O p 71% and Zn d 27%) | C6 (Ce f 100%) | 0.0074, 0.0043, 0.0000 | 0.0014 | 0.0008 | 0.0000 | weak |
| 0.741 | V1 (O p 71% and Zn d 27%) | C7 (Ce f 100%) | 0.0013, 0.0213, 0.0000 | 0.0003 | 0.0041 | 0.0000 | weak |
| 1.225 | V2 (O p 62% and Tl s 22%) | C1 (Ce f 99%) | 0.0001, 0.0000, 0.0018 | 0.0000 | 0.0000 | 0.0006 | forbidden |
| 1.231 | V2 (O p 62% and Tl s 22%) | C2 (Ce f 99%) | 0.0014, 0.0003, 0.0004 | 0.0004 | 0.0001 | 0.0001 | forbidden |
| 1.245 | V2 (O p 62% and Tl s 22%) | C3 (Ce f 99%) | 0.0047, 0.0000, 0.0056 | 0.0015 | 0.0000 | 0.0018 | weak |
| 1.288 | V2 (O p 62% and Tl s 22%) | C4 (Ce f 96%) | 0.1167, 0.0010, 0.0067 | 0.0394 | 0.0003 | 0.0023 | weak |
| 1.312 | V2 (O p 62% and Tl s 22%) | C5 (Ce f 96%) | 0.0403, 0.0023, 0.0026 | 0.0139 | 0.0008 | 0.0009 | weak |

The lowest transition, at (0, 0, 0.5), goes from O p 71% and Zn d 27% to Ce f 99%. It is forbidden. The lowest allowed one at the points listed lies 0.661 eV higher, at (0, 0, 0.5).

#### The spectrum

These are rows of VASP's imaginary part, every 0.1 eV and then every 0.5, on the 3×3×2 mesh, from just under the gap, before any shift.

```
  frequency dependent IMAGINARY DIELECTRIC FUNCTION (independent particle, no local field effects) density-density
     E(ev)      X         Y         Z
    0.400000    0.000003    0.000010    0.000006
    0.500000    0.000082    0.000377    0.000283
    0.600000    0.001430    0.004620    0.002859
    0.700000    0.007332    0.021667    0.006295
    0.800000    0.020787    0.040710    0.004818
    0.900000    0.084891    0.114503    0.006350
    1.000000    0.129072    0.144933    0.038354
    1.100000    0.125386    0.167588    0.134174
    1.200000    0.322232    0.343894    0.290622
    1.300000    0.630132    0.569015    0.425216
    1.400000    0.795728    0.680895    0.580710
    1.500000    1.111351    0.928021    0.795107
    1.600000    1.652011    1.299055    1.208191
    1.700000    1.609262    1.589376    1.483343
    1.800000    1.679563    1.773328    1.622958
    1.900000    1.985255    2.118334    1.832154
    2.000000    2.007134    2.363917    2.044208
    2.100000    2.213411    2.367165    2.282319
    2.200000    2.649190    2.228739    2.806434
    2.300000    2.815901    2.772398    3.535687
    2.400000    3.567027    4.078335    4.216289
    2.500000    5.424692    5.092103    4.602200
    2.600000    6.418552    5.998113    4.769511
    2.700000    8.165596    7.997117    5.116156
    2.800000    8.448658    8.277038    5.398637
    2.900000    7.793082    7.852453    5.603987
    3.000000    6.575414    7.368974    5.417369
    3.100000    6.520947    7.298400    5.148040
    3.200000    6.575624    7.546245    5.155647
    3.300000    6.585027    7.077903    5.214150
    3.400000    6.706002    6.145808    5.097989
    3.500000    6.080302    5.817596    5.084316
    3.600000    5.867920    5.600603    4.908555
    3.700000    6.074048    5.362703    4.602832
    3.800000    5.560998    5.324889    4.490988
    3.900000    5.384995    5.402501    4.475334
    4.000000    5.792860    5.469616    4.167715
    4.100000    5.797936    5.401869    4.190442
    4.200000    5.359745    5.964253    4.979811
    4.300000    5.321535    5.825612    5.431969
    4.400000    5.707396    5.166617    5.136936
    4.500000    5.318095    4.716424    4.913672
    4.600000    4.711223    4.498931    4.943641
    4.700000    4.814640    4.699133    4.916952
    4.800000    4.775006    4.704983    5.179397
    4.900000    4.525323    4.493540    5.125084
    5.000000    4.341765    4.525763    5.462469
    5.100000    4.091464    4.319478    5.761805
    5.200000    4.081510    4.063871    5.003643
    5.300000    4.005915    4.071166    4.607437
    5.400000    3.718203    3.934957    4.650326
    5.500000    3.646291    3.766261    4.600156
    5.600000    3.726604    3.814321    4.786338
    5.700000    3.652633    3.877993    4.662482
    5.800000    3.370331    3.773627    4.448009
    5.900000    2.983616    3.479087    4.220215
    6.000000    2.794363    3.292830    3.868276
    6.100000    2.672743    2.920349    3.523323
    6.200000    2.579705    2.666395    3.210043
    6.300000    2.380338    2.509468    2.964791
    6.400000    2.241795    2.491881    2.914404
    6.500000    2.205387    2.422883    3.077935
    6.600000    2.250370    2.385542    3.057093
    6.700000    2.489855    2.589944    3.047652
    6.800000    2.675075    2.768357    3.042689
    6.900000    2.794940    2.728405    2.972204
    7.000000    2.826515    2.884142    2.940835
    7.100000    2.952630    3.130714    2.894636
    7.200000    3.205463    3.189392    3.002270
    7.300000    3.337333    3.213520    2.999358
    7.400000    3.507055    3.346456    2.881063
    7.500000    3.600966    3.659500    2.873155
    7.600000    3.735919    3.780785    2.873968
    7.700000    3.542604    3.658523    2.894540
    7.800000    3.426279    3.390308    2.851370
    7.900000    3.490789    3.246230    2.993015
    8.000000    3.493298    3.268929    3.039009
    8.100000    3.449425    3.460314    3.060230
    8.200000    3.437040    3.504229    3.087632
    8.300000    3.477653    3.410046    3.121868
    8.400000    3.438225    3.272667    3.270784
    8.500000    3.359721    3.186535    3.444862
    8.600000    3.421472    3.272381    3.423701
    8.700000    3.675408    3.393103    3.462623
    8.800000    3.716284    3.578452    3.457920
    8.900000    3.486680    3.499905    3.416004
    9.000000    3.300884    3.348206    3.437836
    9.100000    3.335660    3.344602    3.512233
    9.200000    3.409383    3.321083    3.582848
    9.300000    3.524684    3.417509    3.528675
    9.400000    3.633811    3.610370    3.482610
    9.500000    3.888859    3.862463    3.568135
    9.600000    4.006822    3.954041    3.736664
    9.700000    3.940535    3.735139    4.005844
    9.800000    4.036243    3.762825    4.252452
    9.900000    4.232485    4.111347    4.392636
   10.000000    4.510314    4.676555    4.526934
   10.100000    4.634212    4.788753    4.376533
   10.200000    4.411940    4.438612    4.084896
   10.300000    4.256984    4.050960    3.803885
   10.400000    3.901089    3.812841    3.522124
   10.500000    3.529032    3.660657    3.407702
   10.600000    3.378822    3.489597    3.320815
   11.000000    3.307467    3.445662    3.449672
   11.500000    2.907458    2.943734    3.322216
   12.000000    2.911201    2.783791    2.854548
   12.500000    2.466957    2.433138    2.570427
   13.000000    1.881410    1.845402    2.138276
   13.500000    1.685573    1.558921    1.616270
   14.000000    1.381669    1.402730    1.279994
   14.500000    1.174868    1.176093    1.011768
   15.000000    1.100236    1.043818    0.939679
   15.500000    1.059678    1.025859    0.960505
   16.000000    1.007220    1.055480    0.960536
   16.500000    1.001567    0.984946    0.955028
   17.000000    0.901736    0.888502    0.861574
   17.500000    0.902420    0.924440    0.836092
```

Every transition under 30 eV was moved up by the 1.124 eV that brings the gap to HSE06's, with its dipole kept, and ε₁ was found again. That takes the mean static permittivity from 6.93 to 5.70, with principal values from 5.50 to 5.87.

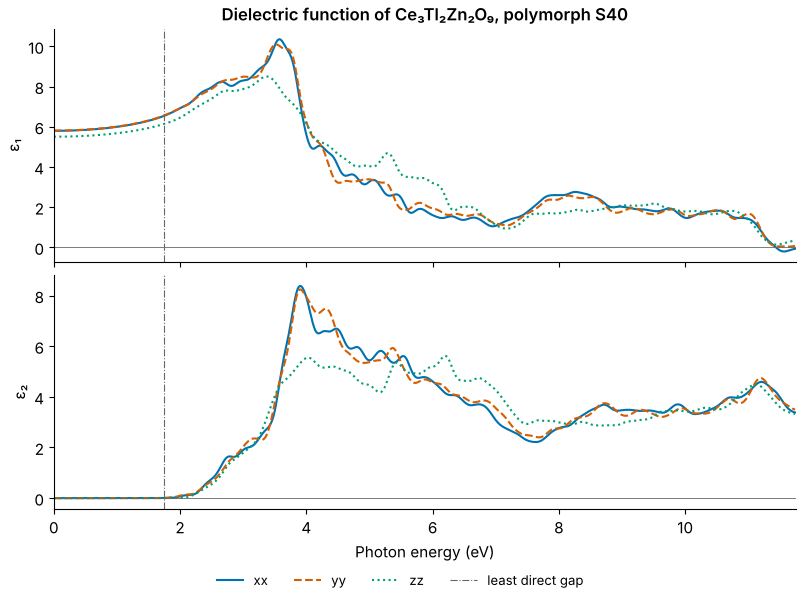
The real (top) and imaginary (bottom) diagonal parts of the dielectric tensor from independent transitions in r²SCAN+rVV10, moved up by 1.12 eV to HSE06's gap, smoothed by 0.05 eV.

The table gives the tensor that results, in the axes above, each value as a mean over 0.02 eV. The complex index is n + ik = √ε, the absorption coefficient is α = 4πk/λ, and the reflectance face on is |(√ε − 1)/(√ε + 1)|². In the table n, k and α are those of the mean of the tensor's diagonal, and R is the mean over its three principal polarisations.

| Energy (eV) | ε₁ xx | ε₁ yy | ε₁ zz | ε₁ xy | ε₁ xz | ε₁ yz | ε₂ xx | ε₂ yy | ε₂ zz | ε₂ xy | ε₂ xz | ε₂ yz | n | k | α (1/µm) | R (%) |
| --- | --- | --- | --- | --- | --- | --- | --- | --- | --- | --- | --- | --- | --- | --- | --- | --- |
| 0.0 | 5.80 | 5.81 | 5.50 | -0.07 | 0.02 | 0.02 | 0.00 | 0.00 | 0.00 | 0.00 | 0.00 | 0.00 | 2.388 | 0.000 | 0.00 | 16.8 |
| 0.5 | 5.84 | 5.85 | 5.54 | -0.07 | 0.02 | 0.02 | 0.00 | 0.00 | 0.00 | 0.00 | 0.00 | 0.00 | 2.397 | 0.000 | 0.00 | 16.9 |
| 0.8 | 5.92 | 5.93 | 5.61 | -0.07 | 0.02 | 0.02 | 0.00 | 0.00 | 0.00 | 0.00 | 0.00 | 0.00 | 2.413 | 0.000 | 0.00 | 17.1 |
| 0.9 | 5.95 | 5.97 | 5.64 | -0.07 | 0.02 | 0.02 | 0.00 | 0.00 | 0.00 | 0.00 | 0.00 | 0.00 | 2.419 | 0.000 | 0.00 | 17.2 |
| 1.0 | 5.99 | 6.01 | 5.68 | -0.07 | 0.02 | 0.02 | 0.00 | 0.00 | 0.00 | 0.00 | 0.00 | 0.00 | 2.427 | 0.000 | 0.00 | 17.3 |
| 1.1 | 6.04 | 6.05 | 5.72 | -0.07 | 0.02 | 0.02 | 0.00 | 0.00 | 0.00 | 0.00 | 0.00 | 0.00 | 2.436 | 0.000 | 0.00 | 17.5 |
| 1.2 | 6.09 | 6.10 | 5.76 | -0.07 | 0.02 | 0.02 | 0.00 | 0.00 | 0.00 | 0.00 | 0.00 | 0.00 | 2.446 | 0.000 | 0.00 | 17.6 |
| 1.3 | 6.15 | 6.16 | 5.81 | -0.08 | 0.02 | 0.02 | 0.00 | 0.00 | 0.00 | 0.00 | 0.00 | 0.00 | 2.458 | 0.000 | 0.00 | 17.8 |
| 1.4 | 6.22 | 6.23 | 5.87 | -0.08 | 0.02 | 0.02 | 0.00 | 0.00 | 0.00 | 0.00 | 0.00 | 0.00 | 2.471 | 0.000 | 0.00 | 18.0 |
| 1.5 | 6.29 | 6.31 | 5.93 | -0.08 | 0.02 | 0.02 | 0.00 | 0.00 | 0.00 | 0.00 | 0.00 | 0.00 | 2.486 | 0.000 | 0.00 | 18.2 |
| 1.6 | 6.38 | 6.40 | 6.01 | -0.08 | 0.02 | 0.02 | 0.00 | 0.00 | 0.00 | 0.00 | 0.00 | 0.00 | 2.502 | 0.000 | 0.00 | 18.4 |
| 1.7 | 6.48 | 6.50 | 6.09 | -0.09 | 0.02 | 0.03 | 0.00 | 0.00 | 0.00 | 0.00 | 0.00 | 0.00 | 2.522 | 0.000 | 0.00 | 18.7 |
| 1.8 | 6.61 | 6.63 | 6.19 | -0.09 | 0.02 | 0.03 | 0.01 | 0.02 | 0.01 | 0.00 | 0.00 | 0.00 | 2.545 | 0.002 | 0.03 | 19.0 |
| 1.9 | 6.75 | 6.77 | 6.30 | -0.09 | 0.02 | 0.03 | 0.02 | 0.04 | 0.01 | 0.00 | 0.00 | 0.00 | 2.570 | 0.004 | 0.07 | 19.3 |
| 2.0 | 6.93 | 6.93 | 6.45 | -0.10 | 0.02 | 0.03 | 0.06 | 0.09 | 0.00 | 0.00 | 0.00 | 0.00 | 2.602 | 0.010 | 0.21 | 19.8 |
| 2.1 | 7.06 | 7.04 | 6.63 | -0.11 | 0.01 | 0.04 | 0.13 | 0.15 | 0.03 | 0.00 | 0.00 | 0.00 | 2.630 | 0.019 | 0.41 | 20.2 |
| 2.2 | 7.27 | 7.27 | 6.85 | -0.12 | 0.00 | 0.04 | 0.12 | 0.15 | 0.10 | 0.00 | 0.00 | 0.01 | 2.670 | 0.023 | 0.52 | 20.7 |
| 2.3 | 7.62 | 7.55 | 7.05 | -0.14 | -0.03 | 0.05 | 0.25 | 0.30 | 0.25 | -0.01 | -0.03 | 0.00 | 2.722 | 0.049 | 1.14 | 21.4 |
| 2.4 | 7.81 | 7.71 | 7.21 | -0.15 | 0.00 | 0.09 | 0.57 | 0.53 | 0.39 | -0.03 | -0.09 | 0.03 | 2.754 | 0.090 | 2.19 | 21.9 |
| 2.5 | 7.95 | 7.86 | 7.39 | -0.14 | 0.05 | 0.06 | 0.74 | 0.64 | 0.54 | -0.04 | -0.08 | 0.10 | 2.784 | 0.115 | 2.92 | 22.3 |
| 2.6 | 8.20 | 8.13 | 7.62 | -0.17 | 0.08 | 0.00 | 1.01 | 0.86 | 0.73 | -0.02 | -0.08 | 0.10 | 2.829 | 0.153 | 4.04 | 22.9 |
| 2.7 | 8.26 | 8.33 | 7.82 | -0.23 | 0.11 | -0.03 | 1.54 | 1.20 | 1.10 | -0.09 | -0.08 | 0.10 | 2.861 | 0.224 | 6.13 | 23.5 |
| 2.8 | 7.96 | 8.32 | 7.77 | -0.16 | 0.18 | -0.10 | 1.67 | 1.55 | 1.44 | -0.18 | -0.01 | 0.10 | 2.845 | 0.273 | 7.75 | 23.4 |
| 2.9 | 8.18 | 8.40 | 7.79 | -0.10 | 0.11 | -0.14 | 1.61 | 1.71 | 1.59 | -0.18 | 0.08 | -0.04 | 2.864 | 0.286 | 8.40 | 23.7 |
| 3.0 | 8.31 | 8.51 | 7.87 | -0.06 | 0.01 | -0.02 | 1.95 | 2.04 | 1.79 | -0.19 | 0.03 | -0.07 | 2.888 | 0.333 | 10.13 | 24.1 |
| 3.1 | 8.35 | 8.47 | 7.97 | 0.03 | 0.06 | -0.03 | 2.00 | 2.32 | 1.99 | -0.14 | -0.06 | -0.01 | 2.897 | 0.363 | 11.41 | 24.4 |
| 3.2 | 8.71 | 8.43 | 8.17 | 0.00 | 0.14 | -0.03 | 2.15 | 2.38 | 2.21 | -0.02 | -0.04 | -0.07 | 2.930 | 0.383 | 12.43 | 24.8 |
| 3.3 | 8.98 | 8.74 | 8.45 | -0.09 | 0.17 | 0.02 | 2.56 | 2.24 | 2.66 | -0.02 | -0.02 | -0.02 | 2.983 | 0.417 | 13.96 | 25.6 |
| 3.4 | 9.23 | 9.62 | 8.53 | -0.14 | 0.24 | -0.09 | 2.77 | 2.58 | 3.36 | -0.04 | 0.06 | -0.05 | 3.058 | 0.474 | 16.35 | 26.7 |
| 3.5 | 10.11 | 10.20 | 8.28 | -0.14 | 0.18 | 0.04 | 3.27 | 3.76 | 4.06 | -0.15 | 0.19 | -0.16 | 3.142 | 0.589 | 20.88 | 28.2 |
| 3.6 | 10.46 | 9.92 | 7.77 | -0.05 | 0.06 | 0.09 | 5.04 | 4.92 | 4.55 | -0.09 | 0.18 | -0.04 | 3.158 | 0.766 | 27.95 | 29.3 |
| 3.7 | 9.77 | 9.89 | 7.37 | -0.19 | 0.04 | 0.02 | 6.15 | 5.66 | 4.72 | -0.04 | 0.15 | -0.07 | 3.128 | 0.880 | 33.01 | 29.7 |
| 3.8 | 9.26 | 9.58 | 7.12 | -0.31 | 0.00 | 0.12 | 7.69 | 7.48 | 5.02 | -0.22 | 0.15 | -0.11 | 3.132 | 1.074 | 41.38 | 31.0 |
| 3.9 | 7.11 | 7.42 | 6.72 | -0.15 | -0.03 | 0.18 | 8.56 | 8.44 | 5.33 | -0.47 | 0.07 | 0.00 | 2.946 | 1.263 | 49.94 | 31.2 |
| 4.0 | 5.52 | 6.22 | 6.17 | 0.16 | 0.06 | 0.13 | 8.03 | 7.93 | 5.58 | -0.45 | 0.02 | 0.12 | 2.766 | 1.298 | 52.61 | 30.3 |
| 4.1 | 4.74 | 5.39 | 5.52 | 0.27 | 0.16 | 0.00 | 6.82 | 7.49 | 5.49 | -0.10 | 0.08 | 0.15 | 2.611 | 1.264 | 52.54 | 28.7 |
| 4.2 | 5.17 | 5.27 | 5.25 | -0.06 | 0.16 | -0.18 | 6.42 | 7.23 | 5.18 | -0.09 | 0.25 | 0.09 | 2.588 | 1.213 | 51.63 | 27.8 |
| 4.3 | 4.82 | 4.66 | 5.16 | 0.16 | 0.00 | -0.15 | 6.66 | 7.58 | 5.15 | -0.25 | 0.33 | -0.22 | 2.548 | 1.268 | 55.26 | 28.2 |
| 4.4 | 4.66 | 3.61 | 4.95 | 0.07 | -0.08 | 0.12 | 6.54 | 7.25 | 5.21 | 0.00 | 0.34 | -0.22 | 2.462 | 1.286 | 57.37 | 27.9 |
| 4.5 | 4.05 | 3.12 | 4.61 | 0.00 | -0.32 | 0.15 | 6.80 | 6.35 | 5.15 | -0.24 | 0.34 | -0.15 | 2.364 | 1.290 | 58.82 | 27.3 |
| 4.6 | 3.47 | 3.34 | 4.45 | 0.20 | -0.41 | 0.26 | 6.17 | 5.83 | 5.04 | -0.09 | 0.02 | -0.05 | 2.298 | 1.236 | 57.61 | 26.1 |
| 4.7 | 3.67 | 3.26 | 4.17 | -0.03 | -0.24 | 0.17 | 5.83 | 5.68 | 4.97 | -0.03 | -0.08 | 0.03 | 2.271 | 1.209 | 57.60 | 25.4 |
| 4.8 | 3.53 | 3.29 | 3.99 | -0.03 | -0.21 | 0.19 | 6.04 | 5.40 | 4.68 | -0.29 | -0.08 | 0.01 | 2.244 | 1.198 | 58.27 | 25.0 |
| 4.9 | 3.04 | 3.38 | 4.07 | 0.26 | -0.19 | 0.18 | 5.72 | 5.33 | 4.49 | -0.31 | -0.18 | 0.07 | 2.208 | 1.173 | 58.27 | 24.4 |
| 5.0 | 3.29 | 3.40 | 4.04 | 0.32 | -0.04 | 0.17 | 5.35 | 5.36 | 4.50 | -0.08 | -0.18 | 0.03 | 2.211 | 1.146 | 58.07 | 24.0 |
| 5.1 | 3.40 | 3.31 | 4.00 | 0.29 | -0.03 | 0.26 | 5.69 | 5.45 | 4.25 | -0.04 | -0.18 | 0.08 | 2.215 | 1.158 | 59.85 | 24.2 |
| 5.2 | 2.87 | 3.19 | 4.44 | 0.33 | 0.06 | 0.30 | 5.89 | 5.42 | 4.12 | 0.12 | -0.11 | 0.17 | 2.205 | 1.166 | 61.47 | 24.5 |
| 5.3 | 2.51 | 3.24 | 4.81 | 0.18 | 0.01 | 0.29 | 5.46 | 5.77 | 4.76 | 0.22 | -0.16 | 0.40 | 2.225 | 1.197 | 64.32 | 25.2 |
| 5.4 | 2.65 | 2.31 | 4.24 | 0.07 | 0.18 | -0.05 | 5.29 | 6.01 | 5.43 | 0.25 | -0.15 | 0.53 | 2.172 | 1.284 | 70.26 | 26.0 |
| 5.5 | 2.58 | 1.86 | 3.57 | -0.02 | 0.23 | -0.26 | 5.63 | 5.31 | 5.24 | 0.24 | 0.03 | 0.25 | 2.084 | 1.294 | 72.13 | 25.7 |
| 5.6 | 1.75 | 1.83 | 3.50 | -0.20 | 0.09 | -0.10 | 5.53 | 4.83 | 4.92 | 0.18 | 0.18 | 0.06 | 1.996 | 1.276 | 72.41 | 25.1 |
| 5.7 | 1.73 | 2.09 | 3.47 | -0.17 | -0.07 | -0.04 | 4.76 | 4.50 | 4.96 | -0.02 | 0.08 | 0.17 | 1.970 | 1.204 | 69.54 | 23.6 |
| 5.8 | 1.97 | 2.27 | 3.43 | -0.09 | -0.04 | -0.12 | 4.75 | 4.63 | 4.87 | 0.02 | -0.02 | 0.10 | 1.994 | 1.192 | 70.05 | 23.4 |
| 5.9 | 1.78 | 2.06 | 3.45 | -0.23 | -0.02 | 0.03 | 4.80 | 4.71 | 5.11 | -0.05 | -0.02 | 0.08 | 1.985 | 1.228 | 73.43 | 24.1 |
| 6.0 | 1.60 | 1.92 | 3.15 | -0.06 | 0.01 | -0.03 | 4.61 | 4.56 | 5.18 | -0.28 | -0.11 | 0.27 | 1.936 | 1.235 | 75.09 | 23.8 |
| 6.1 | 1.46 | 1.86 | 3.15 | 0.15 | 0.17 | -0.22 | 4.41 | 4.54 | 5.33 | -0.06 | -0.06 | 0.19 | 1.921 | 1.238 | 76.54 | 23.9 |
| 6.2 | 1.46 | 1.60 | 2.56 | -0.08 | 0.12 | -0.17 | 4.12 | 4.39 | 5.75 | 0.09 | 0.11 | 0.06 | 1.868 | 1.272 | 79.91 | 24.1 |
| 6.3 | 1.59 | 1.63 | 1.76 | -0.18 | 0.01 | -0.14 | 4.06 | 4.09 | 5.22 | -0.13 | 0.08 | 0.07 | 1.791 | 1.245 | 79.48 | 23.2 |
| 6.4 | 1.43 | 1.68 | 1.94 | -0.03 | 0.02 | -0.18 | 4.06 | 4.07 | 4.63 | -0.24 | 0.03 | 0.06 | 1.768 | 1.202 | 77.99 | 22.3 |
| 6.5 | 1.34 | 1.56 | 2.04 | 0.09 | 0.02 | -0.17 | 3.79 | 3.98 | 4.65 | -0.17 | 0.03 | -0.03 | 1.747 | 1.185 | 78.07 | 21.9 |
| 6.6 | 1.47 | 1.58 | 2.02 | 0.09 | 0.04 | -0.11 | 3.64 | 3.80 | 4.60 | -0.09 | -0.01 | -0.03 | 1.738 | 1.154 | 77.18 | 21.2 |
| 6.7 | 1.48 | 1.67 | 1.90 | 0.05 | 0.10 | -0.10 | 3.71 | 3.79 | 4.77 | -0.08 | 0.07 | -0.07 | 1.748 | 1.170 | 79.45 | 21.6 |
| 6.8 | 1.28 | 1.57 | 1.53 | 0.05 | 0.00 | -0.02 | 3.69 | 3.87 | 4.70 | -0.10 | 0.12 | -0.05 | 1.703 | 1.200 | 82.68 | 22.0 |
| 6.9 | 1.05 | 1.33 | 1.32 | 0.06 | -0.01 | -0.02 | 3.45 | 3.82 | 4.49 | -0.10 | 0.07 | -0.01 | 1.634 | 1.199 | 83.85 | 21.9 |
| 7.0 | 1.05 | 1.16 | 1.11 | 0.07 | -0.07 | -0.01 | 3.06 | 3.54 | 4.28 | -0.13 | 0.06 | 0.01 | 1.565 | 1.159 | 82.21 | 20.9 |
| 7.1 | 1.23 | 1.14 | 0.94 | 0.17 | -0.02 | -0.03 | 2.83 | 3.34 | 3.96 | -0.14 | -0.03 | 0.05 | 1.526 | 1.107 | 79.64 | 19.6 |
| 7.2 | 1.36 | 1.06 | 0.93 | 0.21 | 0.04 | -0.08 | 2.71 | 3.02 | 3.60 | -0.02 | 0.00 | 0.04 | 1.486 | 1.046 | 76.36 | 18.3 |
| 7.3 | 1.47 | 1.23 | 1.00 | 0.13 | 0.04 | -0.10 | 2.60 | 2.72 | 3.29 | 0.02 | 0.03 | -0.02 | 1.476 | 0.972 | 71.89 | 16.6 |
| 7.4 | 1.53 | 1.46 | 1.20 | 0.14 | 0.04 | -0.04 | 2.44 | 2.53 | 3.00 | 0.00 | 0.06 | -0.05 | 1.484 | 0.895 | 67.12 | 14.9 |
| 7.5 | 1.76 | 1.70 | 1.51 | 0.13 | -0.01 | 0.01 | 2.26 | 2.49 | 2.90 | 0.04 | 0.08 | 0.00 | 1.533 | 0.832 | 63.25 | 13.8 |
| 7.6 | 2.01 | 1.83 | 1.71 | 0.13 | -0.03 | -0.03 | 2.21 | 2.44 | 3.03 | 0.03 | 0.04 | 0.04 | 1.583 | 0.810 | 62.36 | 13.6 |
| 7.7 | 2.30 | 2.07 | 1.65 | 0.13 | -0.02 | -0.03 | 2.22 | 2.38 | 3.09 | 0.08 | 0.03 | 0.03 | 1.621 | 0.790 | 61.67 | 13.6 |
| 7.8 | 2.56 | 2.36 | 1.71 | 0.07 | -0.02 | -0.07 | 2.42 | 2.52 | 3.04 | 0.10 | 0.00 | 0.06 | 1.683 | 0.789 | 62.41 | 14.2 |
| 7.9 | 2.60 | 2.37 | 1.69 | 0.08 | 0.03 | -0.11 | 2.65 | 2.76 | 3.07 | 0.05 | -0.03 | 0.00 | 1.705 | 0.829 | 66.37 | 15.0 |
| 8.0 | 2.60 | 2.36 | 1.69 | 0.13 | 0.06 | -0.06 | 2.77 | 2.74 | 2.98 | 0.13 | 0.01 | -0.03 | 1.705 | 0.831 | 67.35 | 15.0 |
| 8.1 | 2.58 | 2.56 | 1.74 | 0.03 | 0.07 | -0.06 | 2.82 | 2.82 | 2.95 | 0.20 | 0.03 | -0.01 | 1.726 | 0.829 | 68.03 | 15.1 |
| 8.2 | 2.74 | 2.57 | 1.80 | -0.06 | 0.12 | -0.08 | 2.89 | 3.09 | 2.90 | 0.15 | 0.07 | -0.02 | 1.756 | 0.843 | 70.09 | 15.6 |
| 8.3 | 2.76 | 2.45 | 1.90 | -0.06 | 0.06 | -0.05 | 3.17 | 3.18 | 2.97 | 0.08 | 0.20 | -0.08 | 1.772 | 0.877 | 73.75 | 16.2 |
| 8.4 | 2.68 | 2.43 | 1.79 | -0.05 | -0.08 | 0.01 | 3.30 | 3.20 | 3.03 | 0.12 | 0.14 | -0.05 | 1.764 | 0.900 | 76.66 | 16.6 |
| 8.5 | 2.58 | 2.51 | 1.78 | -0.16 | -0.03 | 0.01 | 3.48 | 3.30 | 2.90 | 0.11 | 0.06 | -0.02 | 1.768 | 0.913 | 78.63 | 16.8 |
| 8.6 | 2.46 | 2.48 | 1.86 | -0.18 | -0.01 | 0.03 | 3.56 | 3.59 | 2.87 | -0.05 | 0.11 | 0.01 | 1.775 | 0.940 | 81.98 | 17.3 |
| 8.7 | 2.28 | 2.18 | 1.91 | -0.06 | -0.07 | -0.01 | 3.73 | 3.77 | 2.86 | -0.10 | 0.14 | 0.06 | 1.758 | 0.983 | 86.67 | 17.9 |
| 8.8 | 1.98 | 1.85 | 1.95 | -0.01 | -0.13 | -0.05 | 3.60 | 3.71 | 2.89 | -0.05 | 0.09 | 0.03 | 1.708 | 0.995 | 88.78 | 17.9 |
| 8.9 | 2.02 | 1.69 | 2.00 | -0.02 | -0.12 | -0.05 | 3.43 | 3.46 | 2.86 | -0.03 | 0.02 | 0.04 | 1.684 | 0.965 | 87.04 | 17.2 |
| 9.0 | 2.03 | 1.78 | 2.11 | -0.01 | -0.07 | -0.07 | 3.48 | 3.26 | 2.95 | -0.03 | 0.00 | 0.02 | 1.697 | 0.952 | 86.81 | 17.0 |
| 9.1 | 1.97 | 1.93 | 2.07 | -0.02 | -0.05 | -0.08 | 3.49 | 3.24 | 3.04 | -0.02 | 0.02 | 0.02 | 1.704 | 0.956 | 88.20 | 17.1 |
| 9.2 | 1.90 | 1.99 | 2.08 | -0.01 | -0.05 | -0.12 | 3.47 | 3.41 | 3.05 | -0.04 | 0.03 | 0.00 | 1.710 | 0.968 | 90.28 | 17.4 |
| 9.3 | 1.90 | 1.81 | 2.07 | 0.02 | -0.07 | -0.12 | 3.43 | 3.51 | 3.09 | -0.02 | 0.04 | -0.07 | 1.701 | 0.983 | 92.69 | 17.7 |
| 9.4 | 1.87 | 1.68 | 2.11 | -0.01 | -0.07 | -0.05 | 3.47 | 3.43 | 3.10 | 0.02 | 0.02 | -0.14 | 1.691 | 0.986 | 93.97 | 17.7 |
| 9.5 | 1.80 | 1.63 | 2.20 | -0.06 | -0.08 | 0.04 | 3.45 | 3.31 | 3.22 | -0.01 | 0.04 | -0.10 | 1.688 | 0.985 | 94.86 | 17.7 |
| 9.6 | 1.79 | 1.71 | 2.11 | -0.03 | -0.12 | 0.04 | 3.37 | 3.19 | 3.43 | -0.05 | -0.01 | -0.03 | 1.688 | 0.987 | 96.08 | 17.7 |
| 9.7 | 1.92 | 1.85 | 1.95 | -0.02 | -0.09 | 0.03 | 3.38 | 3.23 | 3.43 | -0.05 | -0.05 | 0.00 | 1.697 | 0.987 | 97.01 | 17.7 |
| 9.8 | 1.93 | 1.90 | 1.93 | 0.01 | -0.04 | -0.02 | 3.63 | 3.37 | 3.45 | -0.05 | -0.06 | 0.03 | 1.717 | 1.013 | 100.66 | 18.3 |
| 9.9 | 1.65 | 1.81 | 1.82 | 0.00 | -0.01 | -0.03 | 3.74 | 3.56 | 3.48 | -0.01 | -0.02 | -0.01 | 1.697 | 1.058 | 106.17 | 19.1 |
| 10.0 | 1.43 | 1.57 | 1.78 | -0.03 | -0.05 | -0.02 | 3.55 | 3.54 | 3.42 | -0.05 | 0.02 | -0.01 | 1.649 | 1.062 | 107.60 | 19.0 |
| 10.1 | 1.51 | 1.56 | 1.81 | 0.00 | -0.08 | -0.02 | 3.32 | 3.36 | 3.42 | -0.06 | -0.01 | 0.00 | 1.637 | 1.028 | 105.22 | 18.3 |
| 10.2 | 1.66 | 1.63 | 1.81 | 0.01 | -0.08 | -0.08 | 3.32 | 3.35 | 3.49 | -0.05 | -0.04 | 0.00 | 1.657 | 1.021 | 105.58 | 18.2 |
| 10.3 | 1.75 | 1.67 | 1.74 | 0.02 | -0.06 | -0.06 | 3.38 | 3.33 | 3.58 | -0.06 | -0.05 | -0.08 | 1.667 | 1.029 | 107.45 | 18.4 |
| 10.4 | 1.80 | 1.80 | 1.63 | 0.05 | -0.06 | 0.02 | 3.50 | 3.38 | 3.55 | -0.06 | -0.05 | -0.07 | 1.678 | 1.035 | 109.12 | 18.6 |
| 10.5 | 1.82 | 1.86 | 1.65 | 0.07 | -0.06 | 0.03 | 3.61 | 3.56 | 3.49 | 0.00 | -0.06 | -0.01 | 1.696 | 1.048 | 111.49 | 18.9 |
| 10.6 | 1.83 | 1.82 | 1.76 | 0.03 | -0.05 | -0.02 | 3.82 | 3.80 | 3.53 | 0.01 | -0.08 | 0.03 | 1.722 | 1.079 | 115.94 | 19.7 |
| 10.7 | 1.60 | 1.54 | 1.82 | 0.02 | -0.03 | -0.07 | 4.01 | 3.97 | 3.69 | 0.03 | -0.09 | 0.00 | 1.715 | 1.134 | 123.00 | 20.8 |
| 10.8 | 1.45 | 1.36 | 1.82 | -0.07 | 0.01 | -0.08 | 3.95 | 3.78 | 3.93 | 0.04 | -0.13 | -0.04 | 1.692 | 1.149 | 125.77 | 21.0 |
| 10.9 | 1.47 | 1.54 | 1.63 | -0.09 | 0.10 | -0.06 | 4.00 | 3.73 | 4.21 | -0.11 | -0.07 | -0.10 | 1.705 | 1.166 | 128.82 | 21.4 |
| 11.0 | 1.43 | 1.71 | 1.39 | 0.06 | 0.05 | 0.01 | 4.18 | 4.01 | 4.36 | -0.14 | 0.00 | -0.11 | 1.726 | 1.211 | 135.04 | 22.4 |
| 11.1 | 1.25 | 1.53 | 1.04 | 0.12 | 0.01 | 0.03 | 4.45 | 4.56 | 4.52 | -0.04 | -0.01 | -0.08 | 1.727 | 1.306 | 146.95 | 24.5 |
| 11.2 | 0.83 | 0.86 | 0.57 | 0.06 | 0.01 | 0.05 | 4.63 | 4.81 | 4.44 | 0.02 | -0.02 | -0.06 | 1.650 | 1.402 | 159.18 | 26.6 |
| 11.3 | 0.35 | 0.29 | 0.29 | 0.04 | 0.01 | 0.05 | 4.48 | 4.53 | 4.15 | 0.00 | -0.02 | -0.04 | 1.535 | 1.430 | 163.82 | 27.5 |
| 11.4 | 0.11 | 0.06 | 0.14 | 0.04 | 0.00 | 0.05 | 4.29 | 4.14 | 3.87 | 0.00 | -0.05 | -0.02 | 1.450 | 1.414 | 163.35 | 27.5 |
| 11.5 | -0.19 | 0.05 | 0.14 | 0.02 | 0.04 | 0.02 | 4.00 | 3.85 | 3.57 | 0.02 | -0.03 | 0.00 | 1.380 | 1.379 | 160.77 | 27.0 |
| 11.6 | -0.21 | 0.03 | 0.24 | 0.01 | 0.02 | 0.01 | 3.60 | 3.70 | 3.43 | 0.00 | -0.02 | -0.03 | 1.341 | 1.334 | 156.81 | 26.1 |
| 11.7 | -0.09 | 0.04 | 0.32 | 0.02 | 0.03 | 0.03 | 3.40 | 3.52 | 3.33 | 0.02 | -0.03 | -0.04 | 1.325 | 1.289 | 152.91 | 25.0 |
| 12.0 | 0.13 | 0.03 | 0.34 | 0.00 | -0.02 | 0.06 | 3.25 | 3.48 | 3.54 | -0.09 | -0.03 | 0.04 | 1.340 | 1.276 | 155.23 | 24.6 |
| 12.5 | -0.20 | -0.32 | -0.01 | 0.03 | 0.04 | 0.03 | 3.09 | 3.06 | 3.35 | 0.04 | 0.04 | 0.01 | 1.222 | 1.294 | 163.89 | 26.1 |
| 13.0 | -0.19 | -0.33 | -0.18 | -0.05 | 0.07 | -0.02 | 2.83 | 2.76 | 2.76 | -0.01 | 0.10 | 0.01 | 1.131 | 1.231 | 162.15 | 25.3 |
| 13.5 | -0.59 | -0.63 | -0.72 | 0.02 | -0.02 | -0.02 | 2.63 | 2.57 | 2.70 | -0.01 | 0.03 | -0.02 | 1.017 | 1.296 | 177.38 | 29.2 |
| 14.0 | -0.78 | -0.77 | -0.73 | 0.05 | -0.02 | 0.02 | 2.04 | 1.96 | 2.24 | 0.01 | 0.04 | -0.02 | 0.853 | 1.219 | 173.04 | 30.7 |
| 14.5 | -0.49 | -0.52 | -0.70 | -0.04 | -0.03 | 0.00 | 1.71 | 1.55 | 1.66 | 0.00 | 0.03 | -0.01 | 0.764 | 1.074 | 157.88 | 28.4 |
| 15.0 | -0.49 | -0.39 | -0.60 | 0.01 | -0.02 | 0.04 | 1.45 | 1.45 | 1.31 | -0.03 | 0.03 | -0.02 | 0.706 | 0.995 | 151.25 | 27.7 |
| 15.5 | -0.26 | -0.26 | -0.36 | 0.03 | -0.01 | 0.06 | 1.18 | 1.19 | 1.08 | -0.02 | 0.00 | 0.01 | 0.668 | 0.861 | 135.31 | 24.3 |
| 16.0 | -0.07 | -0.13 | -0.09 | 0.02 | -0.04 | 0.02 | 1.09 | 1.07 | 0.95 | 0.01 | 0.00 | 0.02 | 0.686 | 0.753 | 122.16 | 19.6 |
| 16.5 | 0.07 | 0.07 | 0.07 | 0.02 | -0.01 | 0.01 | 1.06 | 1.05 | 0.97 | -0.01 | -0.03 | 0.02 | 0.741 | 0.694 | 115.99 | 15.6 |
| 17.0 | 0.11 | 0.16 | 0.17 | -0.02 | 0.01 | -0.02 | 1.01 | 1.05 | 0.97 | 0.01 | -0.03 | 0.01 | 0.764 | 0.660 | 113.75 | 13.8 |
| 17.5 | 0.17 | 0.19 | 0.21 | 0.00 | 0.00 | -0.01 | 0.99 | 0.99 | 0.98 | 0.00 | 0.01 | 0.02 | 0.773 | 0.638 | 113.21 | 12.9 |
| 18.0 | 0.20 | 0.22 | 0.25 | 0.02 | -0.02 | 0.00 | 0.91 | 0.90 | 0.86 | -0.01 | 0.01 | -0.01 | 0.756 | 0.589 | 107.42 | 11.8 |
| 18.5 | 0.30 | 0.33 | 0.31 | 0.02 | 0.00 | -0.02 | 0.90 | 0.93 | 0.87 | -0.01 | -0.01 | -0.02 | 0.798 | 0.565 | 105.93 | 10.2 |

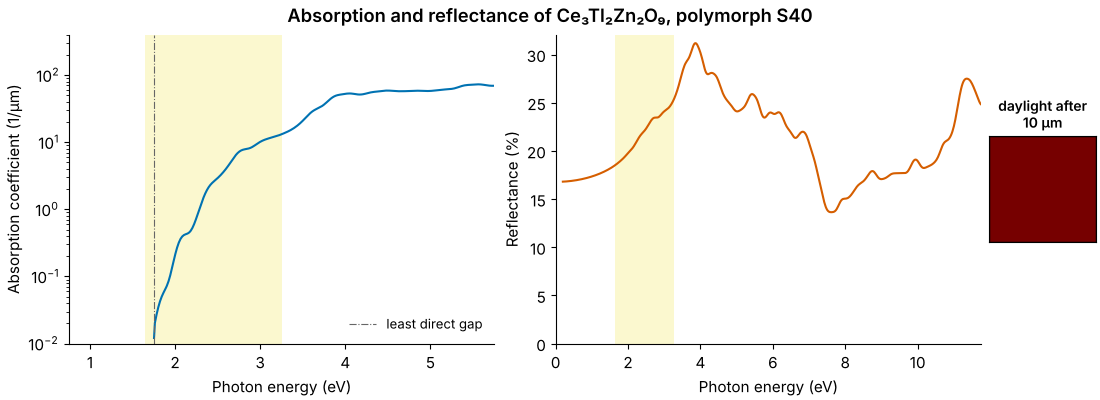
The absorption coefficient of the mean permittivity (left), and the reflectance face on as a mean over polarisations, smoothed by 0.05 eV (middle), moved up by 1.12 eV to HSE06's gap. Yellow marks the visible range. The square is the colour of daylight after 10 µm of the crystal, with no loss to reflection.

Daylight that has passed 10 µm of the crystal has the CIELAB coordinates L* 20, a* 53, b* 35, which is dark red. With no shift it has L* 0, a* 0, b* 0, which is black. Daylight and the eye are the CIE's standards, D65 and the observer of 1931.

These are the most prominent peaks of the mean ε₂ between bands below 12 eV, after smoothing by 0.1 eV. The shares are those of the transitions within 0.25 eV of each, by the shells on which they start and end.

| Energy (eV) | ε₂ | Largest shares |
| --- | --- | --- |
| 3.94 | 7.09 | O p → Ce f 59% |
| 11.18 | 4.49 | O p → Ce d 36%, O p → O p 9% and O p → Tl p 9% |

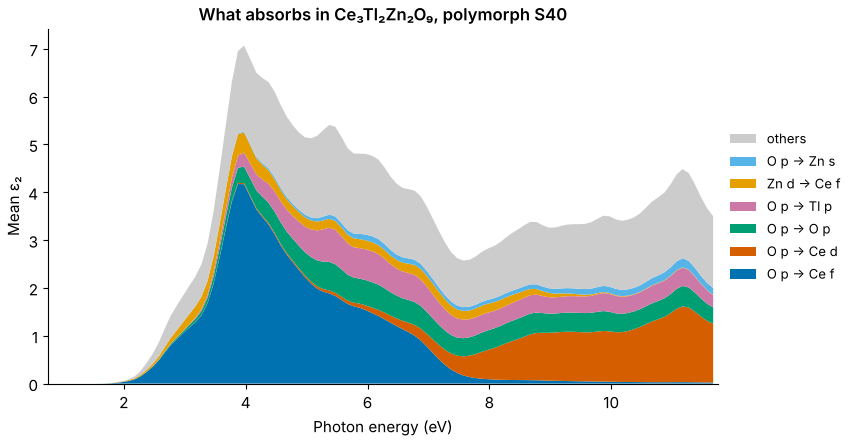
The mean ε₂, moved up by 1.12 eV to HSE06's gap, smoothed by 0.1 eV and split by the shells on which its transitions start and end. The shares are those at the coarser mesh's points, by the states' weights in the atoms' spheres.

#### Energy loss and films

A fast electron loses energy in proportion to −Im(1/ε), which peaks at a plasmon, where ε₁ passes through zero. A peak at which ε₁ stays far from zero comes from transitions between bands, and the main plasmon can lie above the range shown. Local fields, which are left out, move such peaks, and transitions above 30 eV count here only by their static part. The curve is highest near the end of its range, and isn't reliable there, since local fields can damp such a rise strongly and the calculated bands are running out.

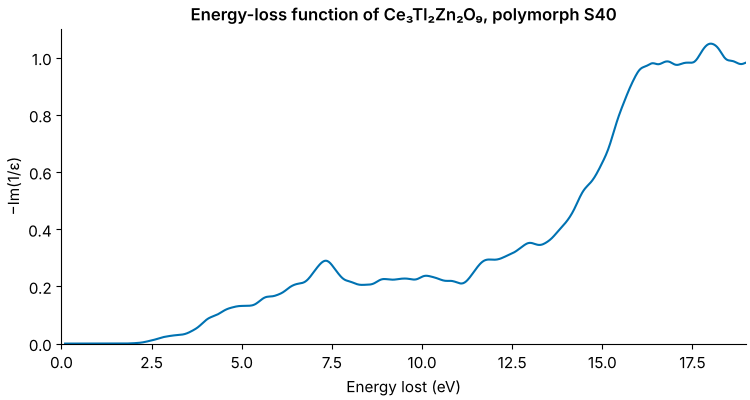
The loss function of the mean permittivity, as fast electrons would see it at small angles, moved up by 1.12 eV to HSE06's gap, smoothed by 0.1 eV.

A free-standing film of thickness d passes the share |(1 − r²) e^(iδ) / (1 − r² e^(2iδ))|² of the light, with r = (√ε − 1)/(√ε + 1) and δ = 2π √ε d/λ. The table gives it in %, for the mean permittivity.

| Wavelength (nm) | 50 nm | 200 nm | 1000 nm |
| --- | --- | --- | --- |
| 193 | 1.8 | 0.0 | 0.0 |
| 248 | 4.1 | 0.0 | 0.0 |
| 355 | 23.1 | 0.9 | 0.0 |
| 405 | 32.6 | 6.7 | 0.0 |
| 486 | 37.3 | 27.3 | 2.0 |
| 589 | 44.1 | 62.1 | 54.5 |
| 656 | 48.6 | 46.4 | 70.6 |
| 1064 | 68.9 | 93.8 | 51.3 |
| 1550 | 82.0 | 53.8 | 89.3 |
| 2500 | 92.1 | 53.9 | 94.0 |

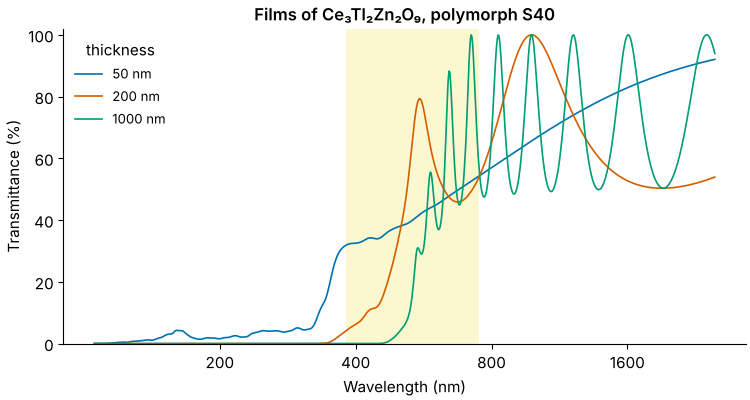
The transmittance of free-standing films of fine grains, with their interference fringes, moved up by 1.12 eV to HSE06's gap. Yellow marks the visible range.

#### Refractive index

Under the gap the principal indices are the roots of the tensor's eigenvalues, and the birefringence is the greatest less the least. The lattice's part, which lowers the index in the infrared, is left out.

| Wavelength (nm) | Least | Middle | Greatest | Mean | Birefringence |
| --- | --- | --- | --- | --- | --- |
| 1064 | 2.396 | 2.451 | 2.480 | 2.442 | 0.085 |
| 1550 | 2.368 | 2.421 | 2.448 | 2.412 | 0.080 |
| 2500 | 2.354 | 2.405 | 2.432 | 2.397 | 0.078 |
| 5000 | 2.347 | 2.398 | 2.425 | 2.390 | 0.077 |

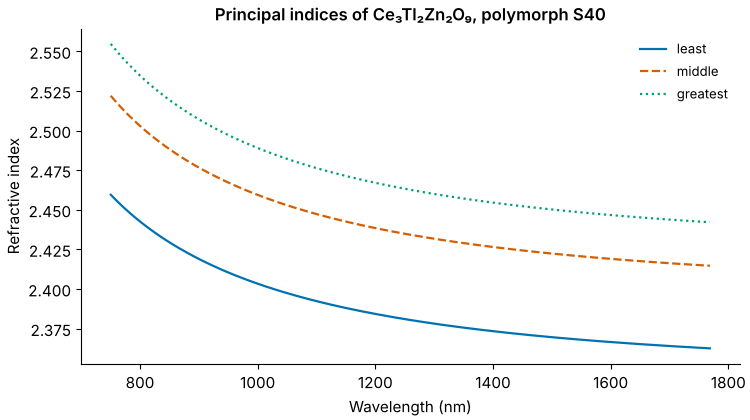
The three principal refractive indices where the crystal doesn't absorb by direct transitions, moved up by 1.12 eV to HSE06's gap. The lattice's part is left out.

Up to 1.31 eV the mean permittivity fits Sellmeier's form n² = 3.3542 + 2.3484 λ²/(λ² − 0.11460), with λ in µm, and misses by 6.4e-05 as a root mean square. From it come the group index, n − λ dn/dλ, and the dispersion of the group velocity, λ³/(2πc²) d²n/dλ². The lattice's part, which turns the dispersion negative in the infrared, is left out.

| Wavelength (nm) | Index | Group index | Dispersion (fs²/mm) |
| --- | --- | --- | --- |
| 1064 | 2.443 | 2.563 | 772 |
| 1550 | 2.413 | 2.464 | 447 |
| 2500 | 2.397 | 2.416 | 253 |

#### Excitons

The gap is indirect, so this is the exciton between the two band edges, and not the one that light makes directly. The band structure's run gave the edges' curvatures along x, y and z, as inverse masses in units of the free electron's: 1.134, 1.407, 0.000 for holes and 0.105, 0.136, 0.010 for electrons. Their means are 0.847 and 0.084, so the reduced mass is μ = 1/(0.847 + 0.084) = 1.074. With the electronic permittivity ε = 5.70, the hydrogen model binds an exciton by 13.606 eV × μ/ε² = 450 meV, at a radius of 0.529 Å × ε/μ = 2.8 Å. That radius is under 8 Å, the least at which the model is trusted here, so the number only says that the exciton is tightly bound.

#### As a solar absorber

A film of thickness d with a mirror behind it absorbs the share 1 − exp(−2αd) of each energy in the standard spectrum AM1.5G (ASTM G173, 1000 W/m²), which gives its short-circuit current J. Its dark current is taken as the emission of a perfect absorber with its gap of 1.7525 eV, without spin–orbit coupling, at 300 K: J₀ = 2πq (kT)³ (x² + 2x + 2) exp(−x)/(h³c²) = 4.69e-24 mA/cm², with q the electron's charge and x the gap over kT. So a weak edge lowers the current, and isn't allowed to raise the open-circuit voltage, V = kT ln(J/J₀ + 1)/q. The efficiency is the greatest power on the diode's curve, J × V × the fill factor, over the sunlight's. All the sunlight above the gap would give 21.0 mA/cm² and 28.1%, which is Shockley and Queisser's limit. Defects, reflection and transport are left out.

| Thickness (nm) | J (mA/cm²) | Share of the light above the gap (%) | V (V) | Fill factor | Efficiency (%) |
| --- | --- | --- | --- | --- | --- |
| 50 | 4.18 | 20 | 1.426 | 0.910 | 5.4 |
| 100 | 6.21 | 30 | 1.436 | 0.911 | 8.1 |
| 200 | 8.35 | 40 | 1.444 | 0.911 | 11.0 |
| 500 | 11.08 | 53 | 1.451 | 0.912 | 14.6 |
| 1000 | 13.09 | 62 | 1.455 | 0.912 | 17.4 |
| 2000 | 15.10 | 72 | 1.459 | 0.912 | 20.1 |
| 5000 | 17.45 | 83 | 1.463 | 0.912 | 23.3 |

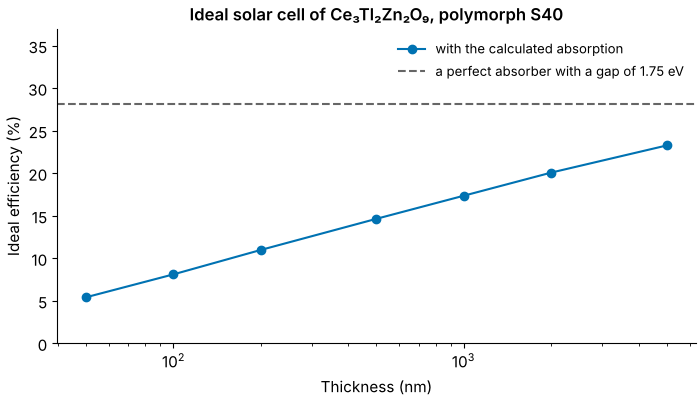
An ideal solar cell's efficiency against the film's thickness, with two passes of the light and a perfect absorber's dark current.

#### Error bars

Each value was found again from the coarser mesh's spectrum, and with the gap raised by its own error bar. Its error bar is the root of the sum of the two changes' squares. That covers the sampling of the Brillouin zone alone. The last column has each value with r²SCAN+rVV10's own gap, and so shows how much it hangs on the functional. Neither covers excitons, local fields or the lattice's motion.

|  | Finer mesh | Coarser mesh | Gap raised by its error bar | ± | With no shift |
| --- | --- | --- | --- | --- | --- |
| Mean electronic permittivity after the shift | 5.702 | 5.773 | 5.528 | 0.188 | 6.931 |
| Least principal permittivity | 5.500 | 5.516 | 5.337 | 0.163 | 6.636 |
| Greatest principal permittivity | 5.868 | 6.015 | 5.684 | 0.235 | 7.171 |
| Mean index at 1064 nm | 2.4425 | 2.4597 | 2.3976 | 0.0481 | – |
| Birefringence at 1064 nm without local fields | 0.0845 | 0.1152 | 0.0799 | 0.0311 | – |
| Energy at which absorption first reaches 1 per µm (eV) | 2.284 | 2.264 | 2.497 | 0.213 | 1.254 |
| Absorption 0.5 eV above the least direct gap (1/µm) | 0.76 | 0.94 | 0.84 | 0.20 | 0.36 |
| Absorption 1 eV above the least direct gap (1/µm) | 7.21 | 9.62 | 7.83 | 2.49 | 4.14 |
| Ideal solar efficiency of a 500 nm film (%) | 14.64 | 16.57 | 11.85 | 3.40 | 12.80 |
| Ideal solar efficiency of a 2 µm film (%) | 20.08 | 22.82 | 16.64 | 4.39 | 15.74 |
| Solar limit of a perfect absorber with the same gap (%) | 28.09 | 28.09 | 23.34 | 4.75 | 20.20 |
| Reflectance at 589 nm (%) | 20.17 | 20.47 | 19.02 | 1.19 | 25.91 |

The error bar of HSE06's gaps is the 0.2239 eV between its two meshes, and covers the mesh alone.

#### Limits

The shift rests on HSE06. Another hybrid can give another gap, which the error bars don't cover.

The exciton's radius is too small for the hydrogen model, so its binding is only a rough size.

Local fields differ between the axes, so they can change the birefringence by far more than its error bar here. A self-consistent response to a field includes them, and this spectrum doesn't.

Gaussians at a few k-points give the absorption just above the edge as separate bumps, and what they spill under the least direct gap is cut from ε₂ but kept in ε₁. So the onset and any thin film's efficiency are rough.

Further known sources of error: the PAW files or their frozen cores.

## Carrier masses of Ce3Tl2Zn2O9 (S40)

The bands are VASP's, in r²SCAN, with a Hubbard U where the polymorph has one.

The values are those of state S40, which stands for the polymorph.

### The bands

The cell, in Å, is the one relaxed in r²SCAN+rVV10, with 64 atoms. Tensors below are in its Cartesian frame, directions in square brackets are the nearest short multiples of its vectors, within 8°, and k-points are fractions of its reciprocal vectors.

```
    7.7276     0.0000     0.0000
    0.0106     7.7521     0.0000
    2.0640     1.9238    15.8464
```

The density was found in r²SCAN without spin–orbit coupling, in VASP, with plane waves to 500 eV on a 4×4×2 mesh. rVV10, which serves the forces, is left out. The last run stopped on the change in energy, with the density's residual still at 0.109.

VASP printed these iterations, with the energy, its change and the residuals:

```
       N       E                     dE             d eps       ncg     rms          rms(c)
DAV:   1    -0.124563762491E+04   -0.12456E+04   -0.14447E+01 22560   0.214E+01    0.211E+01
DAV:   2    -0.124409983348E+04    0.15378E+01   -0.45160E+00 21855   0.138E+01    0.225E+01
DAV:   3    -0.124419267257E+04   -0.92839E-01   -0.11833E+00 25620   0.298E+00    0.170E+01
DAV:   4    -0.124417599406E+04    0.16679E-01   -0.38979E-01 26040   0.463E+00    0.100E+01
DAV:   5    -0.124417761717E+04   -0.16231E-02   -0.24687E-01 26460   0.315E+00    0.447E+00
DAV:   6    -0.124416190505E+04    0.15712E-01   -0.48229E-02 24255   0.189E+00    0.263E+00
DAV:   7    -0.124414948004E+04    0.12425E-01   -0.40490E-02 26745   0.739E-01    0.225E+00
DAV:   8    -0.124414844093E+04    0.10391E-02   -0.81377E-03 20595   0.511E-01    0.182E+00
DAV:   9    -0.124414456122E+04    0.38797E-02   -0.18678E-02 25800   0.799E-01    0.176E+00
DAV:  10    -0.124414474702E+04   -0.18580E-03   -0.48579E-03 25635   0.219E-01    0.109E+00
DAV:  11    -0.124414480264E+04   -0.55618E-04   -0.27654E-04 11340   0.168E-01
   1 F= -.12441448E+04 E0= -.12441448E+04  d E =-.590996E-06
```

Transport needs the bands' slopes within a few kT of each edge, which a uniform mesh smooths over where a valley is narrow. So the levels were found on a 6×6×4 mesh, and its spacing was then halved, up to three times, wherever a band bends sharply near an edge. That gave 102 distinct k-points, 76 of them on the uniform mesh. 9 valence and 85 conduction bands come within 1.2 eV of the edges, and BoltzTraP2 fitted each by a Fourier series that reaches 117 Å in real space. The density, the levels and the fit took 16491 s on 60 CPUs (Intel Xeon).

These are the levels in eV that VASP returned at those k-points, beginning with the nearest to either edge. V1 is the highest valence level and C1 the lowest conduction level.

| k | V3 | V2 | V1 | C1 | C2 | C3 |
| --- | --- | --- | --- | --- | --- | --- |
| (0, 0, 0.5) | 4.3093 | 4.4076 | 5.0045 | 5.6377 | 5.6439 | 5.6572 |
| (0, 0, 0.25) | 4.3096 | 4.4076 | 5.0046 | 5.6382 | 5.6441 | 5.6573 |
| (0, 0, 0.375) | 4.3094 | 4.4076 | 5.0045 | 5.6378 | 5.6439 | 5.6572 |
| (0, 0, 0) | 4.3100 | 4.4077 | 5.0045 | 5.6387 | 5.6442 | 5.6575 |
| (0, 0, 0.125) | 4.3099 | 4.4077 | 5.0045 | 5.6386 | 5.6442 | 5.6574 |
| (0.083, 0, −0.375) | 4.2877 | 4.4231 | 4.9848 | 5.6393 | 5.6460 | 5.6592 |
| (0.083, 0, 0.5) | 4.2888 | 4.4229 | 4.9848 | 5.6394 | 5.6464 | 5.6592 |
| (0.083, 0, −0.25) | 4.2873 | 4.4232 | 4.9848 | 5.6395 | 5.6458 | 5.6592 |
| (0.083, 0, 0.375) | 4.2900 | 4.4227 | 4.9848 | 5.6396 | 5.6467 | 5.6593 |
| (0.083, 0, −0.125) | 4.2878 | 4.4232 | 4.9848 | 5.6398 | 5.6460 | 5.6593 |
| (0.083, 0, 0.25) | 4.2905 | 4.4226 | 4.9848 | 5.6399 | 5.6469 | 5.6593 |
| (0.083, 0, 0) | 4.2889 | 4.4230 | 4.9848 | 5.6401 | 5.6463 | 5.6593 |
| (0.083, 0, 0.125) | 4.2900 | 4.4228 | 4.9849 | 5.6401 | 5.6467 | 5.6594 |
| (0, 0.083, 0.5) | 4.3163 | 4.4035 | 4.9802 | 5.6402 | 5.6458 | 5.6598 |
| (0, 0.083, −0.375) | 4.3165 | 4.4036 | 4.9802 | 5.6403 | 5.6456 | 5.6598 |
| (0, 0.083, 0.375) | 4.3163 | 4.4036 | 4.9802 | 5.6404 | 5.6461 | 5.6598 |
| (0, 0.083, −0.25) | 4.3168 | 4.4036 | 4.9802 | 5.6406 | 5.6456 | 5.6598 |
| (0, 0.083, 0.25) | 4.3165 | 4.4036 | 4.9803 | 5.6408 | 5.6462 | 5.6599 |
| (0, 0.083, −0.125) | 4.3170 | 4.4037 | 4.9802 | 5.6410 | 5.6457 | 5.6599 |
| (0, 0.083, 0.125) | 4.3168 | 4.4037 | 4.9802 | 5.6411 | 5.6462 | 5.6600 |
| (0, 0.083, 0) | 4.3170 | 4.4037 | 4.9802 | 5.6412 | 5.6459 | 5.6600 |
| (0.083, −0.083, 0.5) | 4.2991 | 4.4253 | 4.9608 | 5.6418 | 5.6484 | 5.6617 |
| (0.083, −0.083, −0.25) | 4.2973 | 4.4256 | 4.9609 | 5.6421 | 5.6482 | 5.6617 |
| (0.083, −0.083, 0.25) | 4.3001 | 4.4257 | 4.9608 | 5.6422 | 5.6485 | 5.6617 |
| (0.083, 0.083, −0.375) | 4.2941 | 4.4115 | 4.9610 | 5.6423 | 5.6472 | 5.6618 |
| (0.083, −0.083, 0) | 4.2984 | 4.4260 | 4.9609 | 5.6425 | 5.6482 | 5.6617 |
| (0.083, 0.083, 0.375) | 4.2966 | 4.4107 | 4.9611 | 5.6426 | 5.6482 | 5.6620 |
| (0.083, 0.083, −0.125) | 4.2947 | 4.4114 | 4.9611 | 5.6426 | 5.6470 | 5.6620 |
| (0.083, 0.083, 0.125) | 4.2972 | 4.4106 | 4.9611 | 5.6429 | 5.6481 | 5.6622 |
| (0.167, 0, 0.5) | 4.2486 | 4.4630 | 4.9256 | 5.6436 | 5.6543 | 5.6651 |
| (0.167, 0, −0.25) | 4.2468 | 4.4626 | 4.9257 | 5.6436 | 5.6535 | 5.6651 |
| (0.167, 0, 0.25) | 4.2494 | 4.4631 | 4.9257 | 5.6438 | 5.6544 | 5.6651 |
| (0.167, 0, 0) | 4.2476 | 4.4628 | 4.9257 | 5.6439 | 5.6536 | 5.6650 |
| (0, 0.167, 0.5) | 4.3279 | 4.4001 | 4.9074 | 5.6463 | 5.6537 | 5.6671 |
| (0, 0.167, 0.25) | 4.3276 | 4.4004 | 4.9074 | 5.6467 | 5.6541 | 5.6674 |
| (0, 0.167, −0.25) | 4.3286 | 4.4006 | 4.9073 | 5.6468 | 5.6527 | 5.6671 |
| (0, 0.167, 0) | 4.3282 | 4.4008 | 4.9074 | 5.6471 | 5.6532 | 5.6673 |
| (0.167, −0.167, 0.5) | 4.2646 | 4.4950 | 4.8366 | 5.6540 | 5.6605 | 5.6751 |
| (0.167, −0.167, 0.25) | 4.2644 | 4.4961 | 4.8366 | 5.6541 | 5.6601 | 5.6747 |
| (0.167, −0.167, −0.25) | 4.2628 | 4.4940 | 4.8365 | 5.6541 | 5.6602 | 5.6750 |
| (0.167, −0.167, 0) | 4.2625 | 4.4951 | 4.8366 | 5.6544 | 5.6597 | 5.6746 |
| (0.167, 0.167, 0) | 4.2932 | 4.3881 | 4.8377 | 5.6552 | 5.6583 | 5.6756 |
| (0.167, 0.167, 0.25) | 4.2951 | 4.3872 | 4.8378 | 5.6553 | 5.6593 | 5.6757 |
| (0.167, 0.167, −0.25) | 4.2930 | 4.3872 | 4.8378 | 5.6553 | 5.6580 | 5.6753 |
| (0.167, 0.167, 0.5) | 4.2947 | 4.3863 | 4.8377 | 5.6554 | 5.6591 | 5.6754 |
| (0.333, 0, 0) | 4.2378 | 4.5896 | 4.6986 | 5.6557 | 5.6778 | 5.6938 |
| (0.333, 0, −0.25) | 4.2378 | 4.5896 | 4.6986 | 5.6557 | 5.6780 | 5.6939 |
| (0.333, 0, 0.5) | 4.2392 | 4.5906 | 4.6986 | 5.6558 | 5.6782 | 5.6938 |
| (0.333, 0, 0.25) | 4.2392 | 4.5907 | 4.6985 | 5.6559 | 5.6780 | 5.6936 |
| (0, 0.333, 0.5) | 4.2639 | 4.4941 | 4.6237 | 5.6613 | 5.6860 | 5.6961 |
| (0, 0.333, −0.25) | 4.2639 | 4.4949 | 4.6237 | 5.6613 | 5.6859 | 5.6955 |
| (0, 0.333, 0.25) | 4.2633 | 4.4933 | 4.6238 | 5.6614 | 5.6859 | 5.6965 |
| (0, 0.333, 0) | 4.2633 | 4.4942 | 4.6238 | 5.6615 | 5.6859 | 5.6959 |
| (0.5, 0, 0) | 4.3261 | 4.4671 | 4.6558 | 5.6639 | 5.6888 | 5.7117 |
| (0.5, 0, 0.25) | 4.3263 | 4.4671 | 4.6564 | 5.6641 | 5.6892 | 5.7117 |
| (0.5, 0, 0.5) | 4.3266 | 4.4671 | 4.6570 | 5.6642 | 5.6895 | 5.7117 |
| (0.333, 0.167, −0.25) | 4.1730 | 4.4929 | 4.6341 | 5.6655 | 5.6875 | 5.6962 |
| (0.333, −0.167, 0.25) | 4.2380 | 4.5800 | 4.6318 | 5.6655 | 5.6856 | 5.6973 |
| (0.333, 0.167, 0) | 4.1712 | 4.4943 | 4.6341 | 5.6656 | 5.6873 | 5.6967 |
| (0.333, −0.167, 0.5) | 4.2390 | 4.5796 | 4.6318 | 5.6658 | 5.6860 | 5.6980 |
| (0.333, 0.167, 0.25) | 4.1721 | 4.4948 | 4.6342 | 5.6659 | 5.6878 | 5.6964 |
| (0.333, 0.167, 0.5) | 4.1739 | 4.4934 | 4.6342 | 5.6659 | 5.6879 | 5.6959 |
| (0.333, −0.167, 0) | 4.2375 | 4.5787 | 4.6318 | 5.6659 | 5.6851 | 5.6971 |
| (0.333, −0.167, −0.25) | 4.2385 | 4.5783 | 4.6318 | 5.6662 | 5.6855 | 5.6978 |
| (0.167, −0.333, −0.25) | 4.2176 | 4.5457 | 4.5784 | 5.6684 | 5.6895 | 5.7012 |
| (0.167, 0.333, −0.25) | 4.2429 | 4.3834 | 4.5775 | 5.6685 | 5.6902 | 5.7001 |
| (0.167, 0.333, 0) | 4.2423 | 4.3837 | 4.5775 | 5.6686 | 5.6904 | 5.7004 |
| (0.167, −0.333, 0) | 4.2180 | 4.5464 | 4.5785 | 5.6688 | 5.6888 | 5.7010 |
| (0.167, −0.333, 0.5) | 4.2185 | 4.5467 | 4.5781 | 5.6688 | 5.6895 | 5.7012 |
| (0.167, 0.333, 0.25) | 4.2413 | 4.3842 | 4.5776 | 5.6689 | 5.6904 | 5.7005 |
| (0.167, 0.333, 0.5) | 4.2418 | 4.3839 | 4.5776 | 5.6689 | 5.6902 | 5.7004 |
| (0.167, −0.333, 0.25) | 4.2190 | 4.5474 | 4.5782 | 5.6692 | 5.6888 | 5.7011 |
| (0.5, 0.167, −0.25) | 4.2408 | 4.4203 | 4.5766 | 5.6727 | 5.7001 | 5.7085 |
| (0.5, 0.167, 0) | 4.2407 | 4.4203 | 4.5761 | 5.6729 | 5.7003 | 5.7084 |
| (0.5, 0.167, 0.5) | 4.2411 | 4.4203 | 4.5768 | 5.6732 | 5.7004 | 5.7093 |
| (0.5, 0.167, 0.25) | 4.2410 | 4.4203 | 4.5763 | 5.6734 | 5.7007 | 5.7091 |
| (0, 0.5, 0) | 4.1751 | 4.2219 | 4.5783 | 5.6737 | 5.6985 | 5.7034 |
| (0, 0.5, 0.25) | 4.1758 | 4.2216 | 4.5784 | 5.6737 | 5.6986 | 5.7030 |
| (0, 0.5, 0.5) | 4.1765 | 4.2213 | 4.5785 | 5.6737 | 5.6985 | 5.7027 |
| (0.167, 0.5, 0) | 4.1473 | 4.2043 | 4.5024 | 5.6782 | 5.6990 | 5.7157 |
| (0.167, 0.5, −0.25) | 4.1493 | 4.2038 | 4.5022 | 5.6782 | 5.6986 | 5.7152 |
| (0.167, 0.5, 0.25) | 4.1476 | 4.2042 | 4.5025 | 5.6783 | 5.6995 | 5.7160 |
| (0.167, 0.5, 0.5) | 4.1495 | 4.2037 | 4.5023 | 5.6784 | 5.6990 | 5.7154 |
| (0.333, 0.333, 0.5) | 4.1472 | 4.3658 | 4.4364 | 5.6891 | 5.6941 | 5.7089 |
| (0.333, −0.333, 0) | 4.1748 | 4.4304 | 4.5075 | 5.6891 | 5.6918 | 5.7093 |
| (0.333, −0.333, −0.25) | 4.1764 | 4.4304 | 4.5066 | 5.6891 | 5.6922 | 5.7089 |
| (0.333, 0.333, 0.25) | 4.1443 | 4.3674 | 4.4364 | 5.6892 | 5.6939 | 5.7094 |
| (0.333, 0.333, −0.25) | 4.1481 | 4.3647 | 4.4362 | 5.6893 | 5.6937 | 5.7085 |
| (0.333, −0.333, 0.25) | 4.1769 | 4.4304 | 4.5079 | 5.6893 | 5.6919 | 5.7094 |
| (0.333, −0.333, 0.5) | 4.1784 | 4.4304 | 4.5069 | 5.6893 | 5.6922 | 5.7091 |
| (0.333, 0.333, 0) | 4.1451 | 4.3663 | 4.4362 | 5.6894 | 5.6935 | 5.7090 |
| (0.333, 0.5, −0.25) | 4.0746 | 4.1396 | 4.4135 | 5.6912 | 5.7013 | 5.7204 |
| (0.333, 0.5, 0) | 4.0727 | 4.1401 | 4.4139 | 5.6913 | 5.7016 | 5.7207 |
| (0.333, 0.5, 0.5) | 4.0730 | 4.1392 | 4.4143 | 5.6914 | 5.7017 | 5.7205 |
| (0.5, 0.333, −0.25) | 4.1322 | 4.2720 | 4.4305 | 5.6914 | 5.7015 | 5.7168 |
| (0.333, 0.5, 0.25) | 4.0713 | 4.1397 | 4.4148 | 5.6915 | 5.7019 | 5.7208 |
| (0.5, 0.333, 0) | 4.1316 | 4.2721 | 4.4304 | 5.6915 | 5.7017 | 5.7167 |
| (0.5, 0.333, 0.5) | 4.1343 | 4.2720 | 4.4305 | 5.6917 | 5.7016 | 5.7169 |
| (0.5, 0.333, 0.25) | 4.1337 | 4.2720 | 4.4304 | 5.6918 | 5.7018 | 5.7168 |
| (0.5, 0.5, 0) | 4.0193 | 4.0595 | 4.4054 | 5.7002 | 5.7033 | 5.7139 |
| (0.5, 0.5, 0.25) | 4.0185 | 4.0585 | 4.4059 | 5.7002 | 5.7035 | 5.7139 |
| (0.5, 0.5, 0.5) | 4.0176 | 4.0577 | 4.4064 | 5.7002 | 5.7036 | 5.7140 |

BoltzTraP2 returned 5.0046 eV for the valence band's top and 5.6377 eV for the conduction band's bottom. Their difference is a gap of 0.633 eV, against 0.627 eV in the run that relaxed the cell, which had rVV10 and other settings. A semilocal gap is too narrow, and a hybrid functional widens it by mixing in exact exchange. In separate runs in our DFT code, the dielectric-dependent hybrid of r²SCAN made this state's gap 1.333 eV wider than r²SCAN did, so for transport the two sides were moved that much further apart. That matters only for carriers that heat excites across it, and leaves the masses as they are.

A series can swing between its points, so 20 further k-points beside the edges were calculated and kept out of the fit:

| k | V1 calculated | V1 fitted | C1 calculated | C1 fitted |
| --- | --- | --- | --- | --- |
| (0.005, −0.012, −0.011) | 5.0040 | 5.0039 | 5.6388 | 5.6388 |
| (−0.026, −0.009, 0.028) | 5.0023 | 5.0020 | 5.6389 | 5.6389 |
| (−0.016, 0.032, −0.071) | 5.0002 | 4.9998 | 5.6391 | 5.6391 |
| (−0.068, 0.059, 0.057) | 4.9793 | 4.9786 | 5.6407 | 5.6408 |
| (0.005, −0.012, 0.239) | 5.0040 | 5.0040 | 5.6383 | 5.6383 |
| (−0.026, −0.009, 0.278) | 5.0023 | 5.0021 | 5.6382 | 5.6382 |
| (−0.016, 0.032, 0.179) | 5.0002 | 4.9998 | 5.6388 | 5.6389 |
| (−0.068, 0.059, 0.307) | 4.9793 | 4.9786 | 5.6402 | 5.6402 |
| (0.005, −0.012, 0.489) | 5.0039 | 5.0039 | 5.6377 | 5.6378 |
| (−0.026, −0.009, −0.472) | 5.0023 | 5.0021 | 5.6379 | 5.6379 |
| (−0.016, 0.032, 0.429) | 5.0002 | 4.9998 | 5.6381 | 5.6381 |
| (−0.068, 0.059, −0.443) | 4.9793 | 4.9785 | 5.6400 | 5.6401 |
| (0.171, −0.012, −0.011) | 4.9206 | 4.9197 | 5.6442 | 5.6442 |
| (0.14, −0.009, 0.028) | 4.9483 | 4.9497 | 5.6425 | 5.6425 |
| (0.15, 0.032, −0.071) | 4.9370 | 4.9385 | 5.6433 | 5.6435 |
| (0.099, 0.059, 0.057) | 4.9653 | 4.9657 | 5.6420 | 5.6422 |
| (0.171, −0.012, 0.239) | 4.9205 | 4.9197 | 5.6441 | 5.6441 |
| (0.14, −0.009, 0.278) | 4.9482 | 4.9496 | 5.6423 | 5.6423 |
| (0.15, 0.032, 0.179) | 4.9370 | 4.9386 | 5.6435 | 5.6436 |
| (0.099, 0.059, 0.307) | 4.9653 | 4.9657 | 5.6419 | 5.6420 |

Over all the bands, weighted by how near each level is to its edge, the root mean square miss is 0.4 meV. The series doesn't overshoot the calculated edges.

### Valleys and band edges

A valley is a minimum of a band's distance from the gap. Minima with a barrier of under 15 meV between them count as one valley, which is placed at a point of symmetry if it holds one, and its depth is that of its lowest point. These lie within 0.3 eV of their edge. Copies are those that symmetry makes, less any that are joined in that way, and more copies or bands hold more carriers at the same energy.

| Carriers | k | Depth (eV) | Copies | Bands |
| --- | --- | --- | --- | --- |
| holes | (0, 0, 0.5) | 0.000 | 1 | 1 |
| electrons | (0, 0, 0.5) | 0.000 | 1 | 3 |
| electrons | (0, 0, 0) | 0.066 | 1 | 1 |
| electrons | (0, 0, 0.5) | 0.084 | 1 | 1 |
| electrons | (0, 0, 0) | 0.102 | 1 | 1 |
| electrons | (0, 0, 0.5) | 0.108 | 1 | 2 |
| electrons | (0, 0.5, 0) | 0.109 | 1 | 1 |
| electrons | (0, 0, 0) | 0.155 | 1 | 1 |
| electrons | (0, 0, 0.5) | 0.165 | 1 | 1 |
| electrons | (0, 0, 0) | 0.171 | 1 | 3 |
| electrons | (0, 0.5, 0) | 0.206 | 1 | 1 |

The highest valence band is 0.60 eV wide among the calculated points, and the lowest conduction band 0.06 eV.

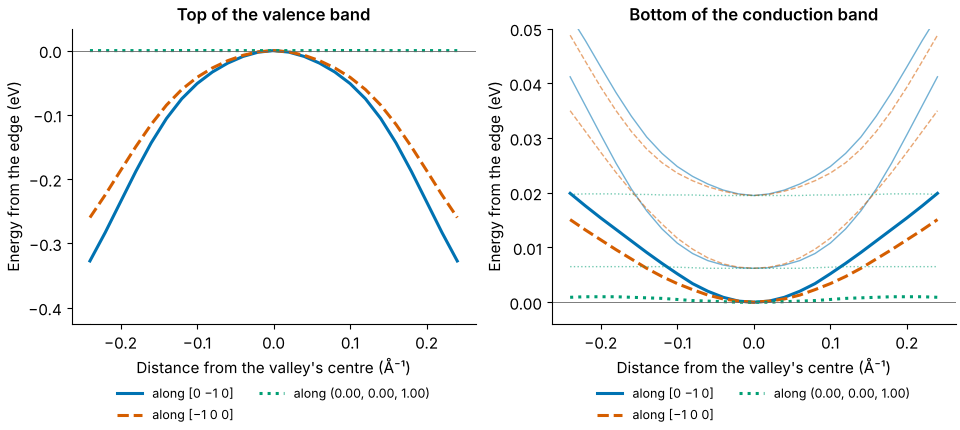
The interpolated bands of Ce3Tl2Zn2O9 (S40) near each edge, in r²SCAN, along the three principal axes of that side's conductivity. Thick lines are the band at the edge, and thin ones any of the next three that come into view. The two panels have their own scales.

The band at the holes' edge, in eV from that edge, through k = (0, 0, 0.5):

| Distance (Å⁻¹) | Along [0 −1 0] | Along [−1 0 0] | Along (0.00, 0.00, 1.00) |
| --- | --- | --- | --- |
| −0.24 | −0.3272 | −0.2597 | −0.0001 |
| −0.22 | −0.2829 | −0.2244 | −0.0001 |
| −0.20 | −0.2353 | −0.1867 | −0.0001 |
| −0.18 | −0.1878 | −0.1494 | −0.0001 |
| −0.16 | −0.1437 | −0.1149 | −0.0001 |
| −0.14 | −0.1057 | −0.0849 | −0.0001 |
| −0.12 | −0.0750 | −0.0606 | 0.0000 |
| −0.10 | −0.0514 | −0.0417 | 0.0000 |
| −0.08 | −0.0334 | −0.0271 | 0.0000 |
| −0.06 | −0.0196 | −0.0158 | −0.0001 |
| −0.04 | −0.0092 | −0.0074 | −0.0001 |
| −0.02 | −0.0025 | −0.0020 | −0.0001 |
| 0.00 | −0.0001 | −0.0001 | −0.0001 |
| 0.02 | −0.0025 | −0.0020 | −0.0001 |
| 0.04 | −0.0092 | −0.0074 | −0.0001 |
| 0.06 | −0.0196 | −0.0158 | −0.0001 |
| 0.08 | −0.0334 | −0.0271 | 0.0000 |
| 0.10 | −0.0514 | −0.0417 | 0.0000 |
| 0.12 | −0.0750 | −0.0606 | 0.0000 |
| 0.14 | −0.1057 | −0.0849 | −0.0001 |
| 0.16 | −0.1437 | −0.1149 | −0.0001 |
| 0.18 | −0.1878 | −0.1494 | −0.0001 |
| 0.20 | −0.2353 | −0.1867 | −0.0001 |
| 0.22 | −0.2829 | −0.2244 | −0.0001 |
| 0.24 | −0.3272 | −0.2597 | −0.0001 |

Its rise is its mean move away from the gap at ±0.04 Å⁻¹, and a parabola has m/mₑ = 3.81 eV Å² × k² over that rise. These masses are the fitted series' at this one point, and the next section's average over all the warm carriers.

| Along | Rise (meV) | Mass (mₑ) |
| --- | --- | --- |
| [0 −1 0] | 9.10 | 0.67 |
| [−1 0 0] | 7.30 | 0.84 |
| (0.00, 0.00, 1.00) | 0.00 | flat |

The band at the electrons' edge, in eV from that edge, through k = (0, 0, 0.5):

| Distance (Å⁻¹) | Along [0 −1 0] | Along [−1 0 0] | Along (0.00, 0.00, 1.00) |
| --- | --- | --- | --- |
| −0.24 | 0.0199 | 0.0151 | 0.0009 |
| −0.22 | 0.0176 | 0.0132 | 0.0010 |
| −0.20 | 0.0154 | 0.0114 | 0.0010 |
| −0.18 | 0.0133 | 0.0096 | 0.0010 |
| −0.16 | 0.0112 | 0.0079 | 0.0009 |
| −0.14 | 0.0091 | 0.0062 | 0.0008 |
| −0.12 | 0.0071 | 0.0047 | 0.0007 |
| −0.10 | 0.0052 | 0.0034 | 0.0005 |
| −0.08 | 0.0034 | 0.0023 | 0.0003 |
| −0.06 | 0.0020 | 0.0013 | 0.0002 |
| −0.04 | 0.0009 | 0.0006 | 0.0001 |
| −0.02 | 0.0002 | 0.0002 | 0.0000 |
| 0.00 | 0.0000 | 0.0000 | 0.0000 |
| 0.02 | 0.0002 | 0.0002 | 0.0000 |
| 0.04 | 0.0009 | 0.0006 | 0.0001 |
| 0.06 | 0.0020 | 0.0013 | 0.0002 |
| 0.08 | 0.0034 | 0.0023 | 0.0003 |
| 0.10 | 0.0052 | 0.0034 | 0.0005 |
| 0.12 | 0.0071 | 0.0047 | 0.0007 |
| 0.14 | 0.0091 | 0.0062 | 0.0008 |
| 0.16 | 0.0112 | 0.0079 | 0.0009 |
| 0.18 | 0.0133 | 0.0096 | 0.0010 |
| 0.20 | 0.0154 | 0.0114 | 0.0010 |
| 0.22 | 0.0176 | 0.0132 | 0.0010 |
| 0.24 | 0.0199 | 0.0151 | 0.0009 |

Its rises and masses are found in the same way.

| Along | Rise (meV) | Mass (mₑ) |
| --- | --- | --- |
| [0 −1 0] | 0.90 | 6.8 |
| [−1 0 0] | 0.60 | 10 |
| (0.00, 0.00, 1.00) | 0.10 | flat |

### Effective masses

The mass that counts for conduction averages over every valley and band that the carriers occupy. With one time τ between collisions, σ = ne²τ/m, so the calculated σ/τ and n give the tensor 1/m without any knowledge of τ.

For holes at 300 K, BoltzTraP2 returned these densities and conductivities, with σ/τ in 10¹⁶ S/(m s):

| Fermi level into the band (eV) | Holes per cm³ | xx | xy | xz | yy | yz | zz |
| --- | --- | --- | --- | --- | --- | --- | --- |
| −0.220 | 1.10×10¹⁶ | 0.0341 | −0.0002 | 0.0000 | 0.0421 | 0.0000 | 0.0000 |
| −0.200 | 2.38×10¹⁶ | 0.0739 | −0.0005 | 0.0000 | 0.0912 | 0.0000 | 0.0000 |
| −0.180 | 5.15×10¹⁶ | 0.1602 | −0.0011 | 0.0000 | 0.1975 | 0.0000 | 0.0000 |
| −0.160 | 1.12×10¹⁷ | 0.3470 | −0.0024 | 0.0000 | 0.4280 | 0.0000 | 0.0000 |
| −0.140 | 2.42×10¹⁷ | 0.7514 | −0.0052 | 0.0000 | 0.9266 | 0.0000 | 0.0001 |
| −0.120 | 5.22×10¹⁷ | 1.6246 | −0.0112 | 0.0000 | 2.0034 | 0.0000 | 0.0002 |
| −0.100 | 1.13×10¹⁸ | 3.5029 | −0.0242 | 0.0000 | 4.3193 | 0.0000 | 0.0005 |
| −0.080 | 2.41×10¹⁸ | 7.5066 | −0.0522 | 0.0000 | 9.2551 | −0.0001 | 0.0010 |
| −0.060 | 5.11×10¹⁸ | 15.8857 | −0.1121 | −0.0001 | 19.5803 | −0.0001 | 0.0021 |
| −0.040 | 1.05×10¹⁹ | 32.7929 | −0.2387 | −0.0002 | 40.3973 | −0.0003 | 0.0044 |
| −0.020 | 2.08×10¹⁹ | 64.7283 | −0.4977 | −0.0004 | 79.6536 | −0.0005 | 0.0085 |
| 0.000 | 3.81×10¹⁹ | 119.1430 | −0.9954 | −0.0007 | 146.3560 | −0.0009 | 0.0150 |
| +0.020 | 6.35×10¹⁹ | 200.5340 | −1.8569 | −0.0010 | 245.7710 | −0.0012 | 0.0230 |
| +0.040 | 9.62×10¹⁹ | 307.4880 | −3.1507 | −0.0012 | 376.1390 | −0.0014 | 0.0297 |

Between those rows, the 1.0×10¹⁷ holes per cm³ of a net doping of 10¹⁷ have this σ/τ, in the same unit:

```
    0.3110    -0.0021     0.0000
   -0.0021     0.3835     0.0000
    0.0000     0.0000     0.0000
```

Dividing by ne²/mₑ = 0.2818, also in that unit, gives 1/m in 1/mₑ:

```
    1.104    -0.008     0.000
   -0.008     1.361     0.000
    0.000     0.000     0.000
```

Its principal masses are 0.73 along [0 1 0], 0.91 along [1 0 0] and over 30 along (0.00, 0.00, 1.00). The conductivity mass of grains side by side is their harmonic mean, 1.22 mₑ. The Fermi level lies 0.163 eV from the edge, inside the gap, where one parabolic band of free electrons would hold 4.61×10¹⁶ per cm³. The density-of-states mass is therefore (1.00×10¹⁷/4.61×10¹⁶)^(2/3) = 1.68 mₑ.

With four different tenths of the k-points left out of the fit, though never the two at the edges, the conductivity mass is 1.200, 1.206, 1.211 and 1.198. Its largest change, 0.019 mₑ, is taken as the error from the sampling.

For electrons at 300 K, BoltzTraP2 returned these densities and conductivities, with σ/τ in 10¹⁶ S/(m s):

| Fermi level into the band (eV) | Electrons per cm³ | xx | xy | xz | yy | yz | zz |
| --- | --- | --- | --- | --- | --- | --- | --- |
| −0.306 | 1.21×10¹⁶ | 0.0014 | 0.0000 | 0.0000 | 0.0020 | 0.0000 | 0.0000 |
| −0.286 | 2.63×10¹⁶ | 0.0031 | 0.0000 | 0.0000 | 0.0042 | 0.0000 | 0.0000 |
| −0.266 | 5.69×10¹⁶ | 0.0067 | 0.0000 | 0.0000 | 0.0092 | 0.0000 | 0.0000 |
| −0.246 | 1.23×10¹⁷ | 0.0146 | 0.0000 | 0.0000 | 0.0199 | 0.0000 | 0.0000 |
| −0.226 | 2.68×10¹⁷ | 0.0317 | 0.0000 | 0.0000 | 0.0431 | 0.0000 | 0.0001 |
| −0.206 | 5.80×10¹⁷ | 0.0687 | 0.0001 | 0.0000 | 0.0933 | 0.0000 | 0.0002 |
| −0.186 | 1.26×10¹⁸ | 0.1489 | 0.0002 | 0.0000 | 0.2022 | 0.0000 | 0.0004 |
| −0.166 | 2.72×10¹⁸ | 0.3226 | 0.0003 | 0.0000 | 0.4381 | 0.0000 | 0.0008 |
| −0.146 | 5.90×10¹⁸ | 0.6984 | 0.0007 | −0.0001 | 0.9486 | 0.0000 | 0.0017 |
| −0.126 | 1.28×10¹⁹ | 1.5103 | 0.0016 | −0.0002 | 2.0509 | 0.0000 | 0.0037 |
| −0.106 | 2.76×10¹⁹ | 3.2565 | 0.0035 | −0.0005 | 4.4215 | 0.0000 | 0.0081 |
| −0.086 | 5.94×10¹⁹ | 6.9793 | 0.0076 | −0.0010 | 9.4726 | 0.0000 | 0.0173 |

Between those rows, the 1.0×10¹⁷ electrons per cm³ of a net doping of 10¹⁷ have this σ/τ, in the same unit:

```
    0.011848     0.000013    -0.000002
    0.000013     0.016092     0.000000
   -0.000002     0.000000     0.000029
```

Dividing by ne²/mₑ = 0.2818, also in that unit, gives 1/m in 1/mₑ:

```
    0.04204     0.00004    -0.00001
    0.00004     0.05711     0.00000
   -0.00001     0.00000     0.00010
```

Its principal masses are 18 along [0 1 0], 24 along [1 0 0] and over 30 along (0.00, 0.00, 1.00). The conductivity mass of grains side by side is their harmonic mean, 30.2 mₑ, which says only that the band is flat and its carriers are localised. The Fermi level lies 0.252 eV from the edge, inside the gap, where one parabolic band of free electrons would hold 1.49×10¹⁵ per cm³. The density-of-states mass is therefore (1.00×10¹⁷/1.49×10¹⁵)^(2/3) = 16.5 mₑ.

With four different tenths of the k-points left out of the fit, though never the two at the edges, the conductivity mass is 30.50, 30.37, 30.42 and 30.43. Its largest change, 0.27 mₑ, is taken as the error from the sampling. BoltzTraP2's four fits and sums, for both carriers, took 44 s on 4 CPUs (Intel Xeon @ 2.80GHz).

Hotter carriers reach further from the edge, where a band is no longer a parabola and other valleys begin:

| Carriers | T (K) | Lightest | Middle | Heaviest | Conductivity mass | Density-of-states mass |
| --- | --- | --- | --- | --- | --- | --- |
| holes | 300 | 0.735 | 0.906 | over 30 | 1.22 | 1.68 |
| holes | 600 | 0.711 | 0.888 | over 30 | 1.18 | 1.34 |
| holes | 900 | 0.731 | 0.948 | over 30 | 1.24 | 1.19 |
| electrons | 300 | 17.5 | 23.8 | over 30 | over 30 | 16.5 |
| electrons | 600 | over 30 | over 30 | over 30 | over 30 | 15.9 |
| electrons | 900 | over 30 | over 30 | over 30 | over 30 | 15.7 |

### The undoped crystal

A band holds carriers as N = 2(m kT/2πħ²)^(3/2) levels at its edge would, with m the density-of-states mass above. Heat then excites nᵢ = √(N_c N_v) exp(−E_g/2kT) of each kind. The gap is 0.633 + 1.333 = 1.966 eV, with the correction from the dielectric-dependent hybrid of r²SCAN, and is kept at its value for atoms at rest. Hybrids differ in how much exact exchange they mix in, and so in the gap. In the calculation of this polymorph's optics, HSE06 widens it by 1.752 − 0.629 = 1.123 eV. That would multiply nᵢ at 300 K by exp((1.333 − 1.123) eV/2kT), which is about 58, and shows how uncertain nᵢ is.

| T (K) | N_c (per cm³) | N_v (per cm³) | E_g/2kT | nᵢ (per cm³) | Fermi level above the valence top (eV) |
| --- | --- | --- | --- | --- | --- |
| 300 | 1.68×10²¹ | 5.44×10¹⁹ | 38.03 | 9250 | 0.939 |
| 600 | 4.48×10²¹ | 1.10×10²⁰ | 19.01 | 3.88×10¹² | 0.887 |
| 900 | 8.08×10²¹ | 1.69×10²⁰ | 12.68 | 3.65×10¹⁵ | 0.833 |

### The Hall effect

With one kind of carrier alone, a Hall measurement gives n/r in place of the carriers' density n. With one time between collisions, the factor r is 1 for a single parabolic band, and departs from it where bands are warped or where light and heavy carriers conduct together. The sums were taken on a mesh of 63×63×33. For each carrier, S is the sum of v²(−∂f/∂E) along an axis, in 1/mₑ, and A is that of the slopes times the band's curvature in the plane of two axes, in 1/mₑ². For a field along axis 3, r₃ = A₁₂/(S₁S₂), and likewise for the others. None is given where the carriers would have to move along an axis with a mass over 3, since they would hop. A time that changes with energy would raise r. The fit and these sums took 39 s on 16 CPUs (AMD EPYC).

For holes, axes 1, 2 and 3 lie along [0 −1 0], [−1 0 0] and (0.00, 0.00, 1.00).

| T (K) | Per cm³ | S₁ | S₂ | S₃ | A₂₃ | A₁₃ | A₁₂ | r₃ |
| --- | --- | --- | --- | --- | --- | --- | --- | --- |
| 300 | 10¹⁷ | 1.362 | 1.104 | 1.500×10⁻⁴ | 1.213×10⁻⁴ | 1.209×10⁻⁴ | 1.497 | 1.00 |
| 300 | 10¹⁹ | 1.362 | 1.105 | 1.483×10⁻⁴ | 1.254×10⁻⁴ | 1.262×10⁻⁴ | 1.498 | 0.99 |
| 300 | 10²⁰ | 1.391 | 1.136 | 1.072×10⁻⁴ | 1.359×10⁻⁴ | 1.473×10⁻⁴ | 1.561 | 0.99 |
| 600 | 10¹⁷ | 1.407 | 1.127 | 9.286×10⁻⁵ | 1.035×10⁻⁴ | 1.146×10⁻⁴ | 1.573 | 0.99 |
| 600 | 10¹⁹ | 1.409 | 1.128 | 9.027×10⁻⁵ | 1.026×10⁻⁴ | 1.142×10⁻⁴ | 1.577 | 0.99 |
| 600 | 10²⁰ | 1.430 | 1.134 | 6.590×10⁻⁵ | 8.805×10⁻⁵ | 1.035×10⁻⁴ | 1.608 | 0.99 |
| 900 | 10¹⁷ | 1.369 | 1.056 | 6.383×10⁻⁵ | 7.799×10⁻⁵ | 9.164×10⁻⁵ | 1.472 | 1.02 |
| 900 | 10¹⁹ | 1.368 | 1.053 | 6.231×10⁻⁵ | 7.685×10⁻⁵ | 9.067×10⁻⁵ | 1.469 | 1.02 |
| 900 | 10²⁰ | 1.357 | 1.028 | 4.963×10⁻⁵ | 6.556×10⁻⁵ | 8.058×10⁻⁵ | 1.436 | 1.03 |

### Limits

A mass's error bar is its largest change when a tenth of the k-points is left out of the fit. That covers the sampling alone, and not the functional or the model. Along (0.00, 0.00, 1.00) the holes' mass is over 3, so their motion that way would be by hopping, and band transport's values along it aren't to be believed. Spin–orbit coupling is left out of S40, though heavy elements make up much of a band edge in the run that relaxed the cell, so that side's mass is uncertain. No Boltzmann mobility is given for holes. It would need the static permittivity and the elastic constants of this cell from DFT. No Boltzmann mobility is given for electrons. The electrons' conductivity mass is over 3 electron masses, so they would go only about an atomic spacing between collisions, and band transport doesn't describe them. Whether the crystal can be doped is a question for its defects.

## Thermoelectric transport in Ce3Tl2Zn2O9 (S40)

The bands are VASP's, in r²SCAN, with a Hubbard U where the polymorph has one.

The values are those of state S40, which stands for the polymorph. The bands, and any rates of scattering, are those of the calculation of the carriers.

### From the bands alone

The Seebeck coefficient S is the mean entropy that a carrier takes with it, over its charge. It depends on how the time between collisions changes with energy, and not on its size, so with few carriers, all of one kind, the bands nearly settle it. Rigid bands are filled to each doping. Two simple models show how much it hangs on the scattering: one time for all carriers, and a rate in proportion to the density of states, as sound waves give. σ/τ is the conductivity for each second of that one time. A mean S is tr(σS)/tr σ, in which each direction counts by its conductivity, so off-diagonal terms can put it outside the three entries shown. The second model's rate can turn the sign of S, which is that model's doing and no prediction. Where heat excites about as many carriers as the doping gives, electrons and holes cancel in S, which then hangs on the gap and on the ratio of their times.

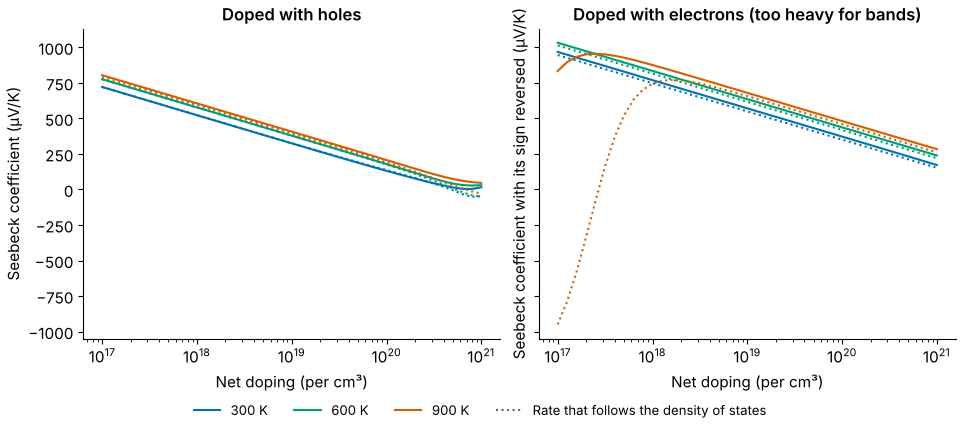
The Seebeck coefficient of Ce3Tl2Zn2O9 (S40) from its bands alone, for grains side by side. Solid lines give every carrier the same time between collisions, and dotted ones a rate of scattering in proportion to the density of states. Where the carriers are too heavy for bands, the values are only formal.

With holes, BoltzTraP2's sums give the following, with S in μV/K:

| T (K) | Net doping per cm³ | Fermi level into the band (eV) | S xx | S yy | S zz | Mean S | Mean S in the second model | σ/τ (S/(m s)) |
| --- | --- | --- | --- | --- | --- | --- | --- | --- |
| 300 | 10¹⁷ | −0.163 | +721 | +721 | +678 | +721 | +721 | 2.32×10¹⁵ |
| 300 | 3×10¹⁷ | −0.134 | +627 | +626 | +584 | +626 | +627 | 6.95×10¹⁵ |
| 300 | 10¹⁸ | −0.103 | +523 | +522 | +480 | +523 | +523 | 2.32×10¹⁶ |
| 300 | 3×10¹⁸ | −0.074 | +428 | +428 | +384 | +428 | +429 | 6.95×10¹⁶ |
| 300 | 10¹⁹ | −0.041 | +325 | +324 | +278 | +325 | +326 | 2.32×10¹⁷ |
| 300 | 3×10¹⁹ | −0.008 | +231 | +231 | +175 | +231 | +234 | 6.97×10¹⁷ |
| 300 | 10²⁰ | +0.042 | +131 | +131 | +47 | +131 | +137 | 2.37×10¹⁸ |
| 300 | 3×10²⁰ | +0.144 | +44 | +49 | −33 | +47 | +46 | 7.67×10¹⁸ |
| 300 | 10²¹ | +0.378 | +24 | +12 | +134 | +15 | −48 | 1.25×10¹⁹ |
| 600 | 10¹⁷ | −0.362 | +773 | +778 | +700 | +776 | +775 | 2.38×10¹⁵ |
| 600 | 3×10¹⁷ | −0.305 | +678 | +684 | +606 | +681 | +681 | 7.14×10¹⁵ |
| 600 | 10¹⁸ | −0.243 | +575 | +580 | +502 | +578 | +577 | 2.38×10¹⁶ |
| 600 | 3×10¹⁸ | −0.185 | +480 | +485 | +407 | +483 | +482 | 7.14×10¹⁶ |
| 600 | 10¹⁹ | −0.121 | +376 | +381 | +302 | +379 | +378 | 2.38×10¹⁷ |
| 600 | 3×10¹⁹ | −0.060 | +281 | +286 | +204 | +284 | +283 | 7.17×10¹⁷ |
| 600 | 10²⁰ | +0.021 | +174 | +182 | +91 | +179 | +176 | 2.41×10¹⁸ |
| 600 | 3×10²⁰ | +0.138 | +73 | +87 | +23 | +81 | +66 | 7.08×10¹⁸ |
| 600 | 10²¹ | +0.357 | +27 | +31 | +155 | +30 | −51 | 1.32×10¹⁹ |
| 900 | 10¹⁷ | −0.576 | +798 | +809 | +746 | +804 | +792 | 2.28×10¹⁵ |
| 900 | 3×10¹⁷ | −0.491 | +703 | +714 | +654 | +710 | +698 | 6.83×10¹⁵ |
| 900 | 10¹⁸ | −0.398 | +600 | +611 | +551 | +606 | +594 | 2.28×10¹⁶ |
| 900 | 3×10¹⁸ | −0.312 | +505 | +516 | +456 | +511 | +499 | 6.83×10¹⁶ |
| 900 | 10¹⁹ | −0.217 | +401 | +412 | +353 | +407 | +395 | 2.27×10¹⁷ |
| 900 | 3×10¹⁹ | −0.127 | +305 | +317 | +259 | +312 | +299 | 6.81×10¹⁷ |
| 900 | 10²⁰ | −0.017 | +200 | +213 | +165 | +207 | +191 | 2.24×10¹⁸ |
| 900 | 3×10²⁰ | +0.116 | +102 | +119 | +140 | +112 | +84 | 6.23×10¹⁸ |
| 900 | 10²¹ | +0.331 | +35 | +52 | +187 | +46 | −29 | 1.27×10¹⁹ |

With four different tenths of the k-points left out of the fit, the mean S at 300 K and 10¹⁹ holes per cm³ is +323.3, +324.1, +324.9 and +324.8.

With electrons, which are too heavy for band transport, so that these are formal values, BoltzTraP2's sums give the following, with S in μV/K:

| T (K) | Net doping per cm³ | Fermi level into the band (eV) | S xx | S yy | S zz | Mean S | Mean S in the second model | σ/τ (S/(m s)) |
| --- | --- | --- | --- | --- | --- | --- | --- | --- |
| 300 | 10¹⁷ | −0.252 | −971 | −965 | −1003 | −968 | −946 | 9.32×10¹³ |
| 300 | 3×10¹⁷ | −0.223 | −876 | −870 | −908 | −873 | −851 | 2.80×10¹⁴ |
| 300 | 10¹⁸ | −0.192 | −773 | −767 | −804 | −769 | −747 | 9.32×10¹⁴ |
| 300 | 3×10¹⁸ | −0.164 | −678 | −672 | −710 | −675 | −653 | 2.80×10¹⁵ |
| 300 | 10¹⁹ | −0.132 | −574 | −568 | −606 | −571 | −549 | 9.31×10¹⁵ |
| 300 | 3×10¹⁹ | −0.104 | −479 | −473 | −512 | −476 | −454 | 2.78×10¹⁶ |
| 300 | 10²⁰ | −0.072 | −376 | −370 | −409 | −372 | −351 | 9.19×10¹⁶ |
| 300 | 3×10²⁰ | −0.043 | −280 | −274 | −318 | −277 | −256 | 2.68×10¹⁷ |
| 300 | 10²¹ | −0.008 | −176 | −169 | −226 | −172 | −152 | 8.01×10¹⁷ |
| 600 | 10¹⁷ | −0.554 | −1038 | −1028 | −1091 | −1032 | −1013 | 4.52×10¹³ |
| 600 | 3×10¹⁷ | −0.497 | −943 | −933 | −996 | −938 | −919 | 1.36×10¹⁴ |
| 600 | 10¹⁸ | −0.435 | −840 | −829 | −893 | −834 | −815 | 4.52×10¹⁴ |
| 600 | 3×10¹⁸ | −0.378 | −745 | −735 | −798 | −739 | −720 | 1.36×10¹⁵ |
| 600 | 10¹⁹ | −0.316 | −641 | −631 | −694 | −636 | −617 | 4.52×10¹⁵ |
| 600 | 3×10¹⁹ | −0.259 | −547 | −536 | −600 | −541 | −522 | 1.35×10¹⁶ |
| 600 | 10²⁰ | −0.196 | −443 | −433 | −496 | −437 | −418 | 4.48×10¹⁶ |
| 600 | 3×10²⁰ | −0.139 | −348 | −338 | −402 | −343 | −323 | 1.32×10¹⁷ |
| 600 | 10²¹ | −0.073 | −245 | −235 | −300 | −239 | −220 | 4.14×10¹⁷ |
| 900 | 10¹⁷ | −0.876 | −848 | −821 | −1171 | −834 | +950 | 3.06×10¹³ |
| 900 | 3×10¹⁷ | −0.791 | −960 | −946 | −1079 | −952 | −111 | 8.36×10¹³ |
| 900 | 10¹⁸ | −0.698 | −882 | −870 | −976 | −876 | −744 | 2.76×10¹⁴ |
| 900 | 3×10¹⁸ | −0.613 | −790 | −778 | −881 | −783 | −749 | 8.26×10¹⁴ |
| 900 | 10¹⁹ | −0.519 | −686 | −674 | −778 | −680 | −657 | 2.75×10¹⁵ |
| 900 | 3×10¹⁹ | −0.434 | −592 | −580 | −683 | −585 | −563 | 8.25×10¹⁵ |
| 900 | 10²⁰ | −0.340 | −488 | −476 | −579 | −482 | −460 | 2.74×10¹⁶ |
| 900 | 3×10²⁰ | −0.254 | −394 | −381 | −485 | −387 | −365 | 8.12×10¹⁶ |
| 900 | 10²¹ | −0.159 | −291 | −278 | −384 | −284 | −261 | 2.60×10¹⁷ |

With four different tenths of the k-points left out of the fit, the mean S at 300 K and 10¹⁹ electrons per cm³ is −570.1, −570.2, −570.0 and −570.1.

### Limits

The error bar on a Seebeck coefficient from the bands alone is its largest change when a tenth of the k-points is left out of the fit. That covers the sampling alone, and not the functional or the model. Along (0.00, 0.00, 1.00) the holes' mass is over 3, so their motion that way would be by hopping, and band transport's values along it aren't to be believed. Spin–orbit coupling is left out of S40, though heavy elements make up much of a band edge in the run that relaxed the cell, so that side's mass is uncertain. No power factor is given for holes. It would need the static permittivity and the elastic constants of this cell from DFT. No power factor is given for electrons. The electrons' conductivity mass is over 3 electron masses, so they would go only about an atomic spacing between collisions, and band transport doesn't describe them. The electrons are so heavy that they may hop, and the Seebeck coefficient of a band then doesn't apply. The bands are taken as rigid, and as they are at 0 K. Whether the crystal can be doped so far, or survives these temperatures, isn't decided here.
